# Simulated properties of CsAlSnAs2, polymorph S168

The nominal charges in CsAlSnAs2 are Cs +1, Al +3, Sn +2 and As -3. A structure search gave the polymorphs and their orderings their names. “The learned potential” is the interatomic potential of that search. Our DFT code, like VASP, is a plane-wave DFT code. These logs supplement a report on the compound, whose other calculations supply the inputs that aren't derived here.

S168, an ordered state, as relaxed in r²SCAN+rVV10 with no U, in fractional coordinates:
C2/m; a 15.636, b 4.032, c 10.396, α 90.0, β 111.8, γ 90.0
Cs 4i 0.601 0.500 0.738
Al 4i 0.796 0.000 0.611
Sn 4i 0.926 0.500 0.860
As 4i 0.814 0.000 0.859
As 4i 0.870 0.500 0.550
Cs has 7 As at 3.69–3.96 Å; Al has 4 As at 2.49–2.52 Å; Sn has 3 As at 2.67–3.01 Å.
By those neighbours, the Cs polyhedra share edges and faces with one another and form sheets; the Al polyhedra share corners and edges with one another and form chains; the Sn polyhedra share corners with one another and form chains. All the bonds between cations and anions together form a three-dimensional network.

A calculation below may use another cell or other axes, or relax the structure again.

## Charges and bonding of CsAlSnAs2 in polymorph S168

It is one ordered structure, in space group C2/m.

Bader's analysis divides space at the surfaces across which the electron density has no gradient, so that each nucleus has a basin. The basins were found in the density of all electrons, rebuilt from the projector-augmented waves, with the weights of Yu and Trinkle in critic2. The smooth valence density was then added up in them, since a grid can't resolve the cusps at the nuclei.

The cell has 10 atoms, and these vectors in Å, which fix the axes x, y and z and all fractional coordinates: a₁ = (0.0000, -4.0325, 0.0000); a₂ = (-7.8177, 2.0162, 0.0218); a₃ = (3.8288, 0.0000, -9.6652). The density is that of r²SCAN+rVV10 in VASP at 600 eV, on a 6×3×3 mesh of k-points, and is tabulated on a grid of 72×144×180 points.

```
       N       E                     dE             d eps       ncg     rms          rms(c)
DAV:   1    -0.177122571979E+03   -0.17712E+03   -0.38273E+00  4792   0.177E+01    0.359E+00
DAV:   2    -0.177073683893E+03    0.48888E-01   -0.26837E-01  5608   0.576E+00    0.211E+00
DAV:   3    -0.177074740923E+03   -0.10570E-02   -0.87610E-02  5544   0.184E+00    0.125E+00
DAV:   4    -0.177078136536E+03   -0.33956E-02   -0.11741E-02  5384   0.997E-01    0.447E-01
DAV:   5    -0.177078201580E+03   -0.65043E-04   -0.16483E-03  5528   0.356E-01    0.120E-01
DAV:   6    -0.177078169643E+03    0.31936E-04   -0.28894E-04  5544   0.184E-01    0.582E-02
DAV:   7    -0.177078127652E+03    0.41992E-04   -0.67754E-05  3272   0.468E-02    0.182E-02
DAV:   8    -0.177078146899E+03   -0.19247E-04   -0.14118E-05  3416   0.546E-02    0.252E-02
DAV:   9    -0.177078134397E+03    0.12501E-04   -0.48702E-06  2568   0.363E-02    0.842E-03
DAV:  10    -0.177078131050E+03    0.33470E-05   -0.14195E-06  2216   0.322E-02    0.338E-03
DAV:  11    -0.177078131170E+03   -0.11986E-06   -0.83194E-07  2152   0.266E-02
   1 F= -.17707813E+03 E0= -.17707813E+03  d E =-.242794E-16
```

This is critic2's table, with the atoms in order of atomic number. Volumes are in bohr³, each of 0.14818 Å³. The last column has the valence electrons in each basin, and the columns cp, ncp and mult, which label the sites, aren't used. Nor are Pop and Lap, the sums of the whole density and its Laplacian, which the cusps spoil.

```
* Integrated atomic properties
# Integrable properties 1 to 4
# Id   cp   ncp   Name  Z   mult     Volume            Pop             Lap          electrons
  1    1    1      Al   13  --   5.26170610E+01  1.11945124E+01  2.36071237E-01  1.05162736E+00
  2    2    1      Al   13  --   5.26170213E+01  1.11943996E+01  2.36275983E-01  1.05162674E+00
  3    3    2      As   33  --   2.56679591E+02  3.29595623E+01 -2.07204240E-01  1.62199269E+01
  4    4    3      As   33  --   2.63592333E+02  3.42515911E+01 -1.72840616E+00  1.68950507E+01
  5    5    3      As   33  --   2.63591191E+02  3.42527629E+01 -1.73042213E+00  1.68950258E+01
  6    6    2      As   33  --   2.56679855E+02  3.29597510E+01 -2.07833706E-01  1.62199323E+01
  7    7    4      Sn   50  --   1.98205616E+02  4.94662720E+01 -1.80464117E+00  1.35953151E+01
  8    8    4      Sn   50  --   1.98205585E+02  4.94682710E+01 -1.80360933E+00  1.35953142E+01
  9    9    5      Cs   55  --   2.55860995E+02  5.59490798E+01  3.50559962E+00  8.23809090E+00
  10   10   5      Cs   55  --   2.55860995E+02  5.59475288E+01  3.50416989E+00  8.23809091E+00
------------------------------------------------------------------------------------------------
  Sum                            2.05391024E+03  3.67643731E+02  7.70405961E-12  1.12000001E+02
```

critic2 took 4.9 s, reading the grids included, with 16 threads (Intel(R) Xeon(R) Processor).

The basins hold 112.000 of the cell's 112 valence electrons, and fill 304.36 of its 304.36 Å³. An atom's charge is the valence count that the calculation gives it, less the electrons N in its basin. Its radius is that of a sphere of the basin's volume.

| Site | Atoms | Fractional position | Valence | N | Charge (e) | Volume (Å³) | Radius (Å) |
| --- | --- | --- | --- | --- | --- | --- | --- |
| Cs | 2 | 0.899 0.798 0.262 | 9 | 8.238 | +0.762 | 37.91 | 2.08 |
| Al | 2 | 0.204 0.409 0.389 | 3 | 1.052 | +1.948 | 7.80 | 1.23 |
| Sn | 2 | 0.574 0.148 0.140 | 14 | 13.595 | +0.405 | 29.37 | 1.91 |
| As1 | 2 | 0.186 0.372 0.141 | 15 | 16.220 | -1.220 | 38.04 | 2.09 |
| As2 | 2 | 0.630 0.259 0.450 | 15 | 16.895 | -1.895 | 39.06 | 2.10 |

For an error bar the charges were found again in r²SCAN with lighter settings: 500 eV, a 4×2×2 mesh, a grid of 60×120×144 points and no rVV10.

```
* Integrated atomic properties
# Integrable properties 1 to 4
# Id   cp   ncp   Name  Z   mult     Volume            Pop             Lap          electrons
  1    1    1      Al   13  --   5.24606879E+01  1.14327177E+01 -5.15280880E-01  1.04845534E+00
  2    2    1      Al   13  --   5.24606433E+01  1.14327112E+01 -5.15594798E-01  1.04845452E+00
  3    3    2      As   33  --   2.56579726E+02  3.29672105E+01  1.94851410E+00  1.62202916E+01
  4    4    3      As   33  --   2.63796506E+02  3.43106537E+01 -1.80355240E+00  1.69010159E+01
  5    5    3      As   33  --   2.63795382E+02  3.43122419E+01 -1.80205359E+00  1.69009914E+01
  6    6    2      As   33  --   2.56579986E+02  3.29670169E+01  1.94906880E+00  1.62202969E+01
  7    7    4      Sn   50  --   1.98192681E+02  4.79292933E+01 -1.80988593E+00  1.35960908E+01
  8    8    4      Sn   50  --   1.98192649E+02  4.79291454E+01 -1.81008282E+00  1.35960900E+01
  9    9    5      Cs   55  --   2.55925991E+02  5.37526262E+01  2.17957599E+00  8.23415812E+00
  10   10   5      Cs   55  --   2.55925991E+02  5.37513754E+01  2.17929154E+00  8.23415813E+00
------------------------------------------------------------------------------------------------
  Sum                            2.05391024E+03  3.60784992E+02  3.92930133E-12  1.12000003E+02
```

critic2 took 3.0 s, reading the grids included, with 16 threads (AMD EPYC).

Then they were found with those settings in the hybrid HSE06.

```
       N       E                     dE             d eps       ncg     rms          rms(c)
DAV:   1    -0.499455856229E+02   -0.49946E+02   -0.67439E+00  2032   0.161E+01    0.166E+01
DAV:   2    -0.499987829909E+02   -0.53197E-01   -0.43746E-01  2688   0.539E+00    0.165E+01
DAV:   3    -0.499901791839E+02    0.86038E-02   -0.11494E-02  2096   0.693E-01    0.132E+01
DAV:   4    -0.499848737537E+02    0.53054E-02   -0.44159E-03  1808   0.392E-01    0.101E+01
DAV:   5    -0.499822965311E+02    0.25772E-02   -0.16766E-03  1680   0.360E-01    0.759E+00
DAV:   6    -0.499809257739E+02    0.13708E-02   -0.53462E-04  1216   0.349E-01    0.570E+00
DAV:   7    -0.499801649130E+02    0.76086E-03   -0.42842E-04  1024   0.489E-01    0.432E+00
DAV:   8    -0.499797501743E+02    0.41474E-03   -0.37842E-04   960   0.428E-01    0.326E+00
DAV:   9    -0.499795401547E+02    0.21002E-03   -0.40161E-04   992   0.502E-01    0.247E+00
DAV:  10    -0.499794529778E+02    0.87177E-04   -0.47528E-04  1048   0.420E-01    0.186E+00
DAV:  11    -0.499794166654E+02    0.36312E-04   -0.27678E-04  1024   0.409E-01    0.142E+00
DAV:  12    -0.499794063011E+02    0.10364E-04   -0.22034E-04   960   0.354E-01    0.108E+00
DAV:  13    -0.499794099857E+02   -0.36845E-05   -0.18563E-04   960   0.339E-01    0.839E-01
DAV:  14    -0.499794195229E+02   -0.95373E-05   -0.15453E-04   960   0.298E-01
   1 F= -.49979420E+02 E0= -.49979420E+02  d E =-.291200E-26
```

```
* Integrated atomic properties
# Integrable properties 1 to 4
# Id   cp   ncp   Name  Z   mult     Volume            Pop             Lap          electrons
  1    1    1      Al   13  --   5.33179469E+01  1.14601402E+01 -4.36907811E-01  1.07555889E+00
  2    2    1      Al   13  --   5.33179899E+01  1.14601376E+01 -4.37277583E-01  1.07556176E+00
  3    3    2      As   33  --   2.56988646E+02  3.29634144E+01  1.75783924E+00  1.62158351E+01
  4    4    3      As   33  --   2.63799227E+02  3.42951646E+01 -2.01056663E+00  1.68855128E+01
  5    5    3      As   33  --   2.63798325E+02  3.42967525E+01 -2.00953662E+00  1.68854930E+01
  6    6    2      As   33  --   2.56989239E+02  3.29632139E+01  1.75846012E+00  1.62158368E+01
  7    7    4      Sn   50  --   1.97767320E+02  4.79169683E+01 -1.81357379E+00  1.35841905E+01
  8    8    4      Sn   50  --   1.97767278E+02  4.79168270E+01 -1.81366467E+00  1.35841952E+01
  9    9    5      Cs   55  --   2.55082003E+02  5.37580326E+01  2.50281333E+00  8.23890884E+00
  10   10   5      Cs   55  --   2.55082267E+02  5.37567797E+01  2.50241442E+00  8.23891004E+00
------------------------------------------------------------------------------------------------
  Sum                            2.05391024E+03  3.60787431E+02 -2.72581957E-12  1.12000003E+02
```

The error bar is the root of the sum of the squares of the two changes in each element's mean. It covers the settings and the choice between these two functionals, and not the choice of how to divide space.

| Element | First run (e) | Lighter settings (e) | HSE06 (e) | ± |
| --- | --- | --- | --- | --- |
| Cs | +0.762 | +0.766 | +0.761 | 0.006 |
| Al | +1.948 | +1.952 | +1.924 | 0.027 |
| Sn | +0.405 | +0.404 | +0.416 | 0.012 |
| As | -1.557 | -1.561 | -1.551 | 0.010 |

Hirshfeld's rule divides space otherwise. It shares the density at each point among the atoms in proportion to their free, neutral densities, and usually gives smaller charges. Here it was applied to the smooth valence density of the first run.

```
* Integrated atomic properties
# Integrable properties 1 to 4
# Id   cp   ncp   Name  Z   mult     Volume            Pop             Lap          electrons
  1    1    1      Al   13  --   1.36850325E+02  1.30213780E+01  1.28695528E+00  2.94628716E+00
  2    2    1      Al   13  --   1.36850325E+02  1.30212665E+01  1.28695959E+00  2.94628784E+00
  3    3    2      As   33  --   1.90442857E+02  3.19575514E+01 -8.65829393E-01  1.51747405E+01
  4    4    3      As   33  --   1.75937280E+02  3.26011732E+01 -1.32715427E+00  1.51896819E+01
  5    5    3      As   33  --   1.75937280E+02  3.26023461E+01 -1.32716161E+00  1.51896579E+01
  6    6    2      As   33  --   1.90442857E+02  3.19577568E+01 -8.65827648E-01  1.51747627E+01
  7    7    4      Sn   50  --   2.12524200E+02  4.97688628E+01  4.71505772E-02  1.39230926E+01
  8    8    4      Sn   50  --   2.12524200E+02  4.97708482E+01  4.71491854E-02  1.39230783E+01
  9    9    5      Cs   55  --   3.11200459E+02  5.64720488E+01  8.58877151E-01  8.76620542E+00
  10   10   5      Cs   55  --   3.11200459E+02  5.64704990E+01  8.58881147E-01  8.76620664E+00
------------------------------------------------------------------------------------------------
  Sum                            2.05391024E+03  3.67643731E+02 -1.38052569E-10  1.12000001E+02
```

critic2 took 18.9 s, reading the grids included, with 16 threads (Intel(R) Xeon(R) Processor).

| Element | Valence | Mean N | Hirshfeld charge (e) | Bader charge (e) |
| --- | --- | --- | --- | --- |
| Cs | 9 | 8.766 | +0.234 | +0.762 |
| Al | 3 | 2.946 | +0.054 | +1.948 |
| Sn | 14 | 13.923 | +0.077 | +0.405 |
| As | 15 | 15.182 | -0.182 | -1.557 |

The nominal charges are oxidation states that were assumed with the composition, and not calculated, so they need not be this structure's. Against them the mean Bader charges are Cs +0.76 for +1 (76%), Al +1.95 for +3 (65%), Sn +0.40 for +2 (20%) and As -1.56 for -3 (52%).

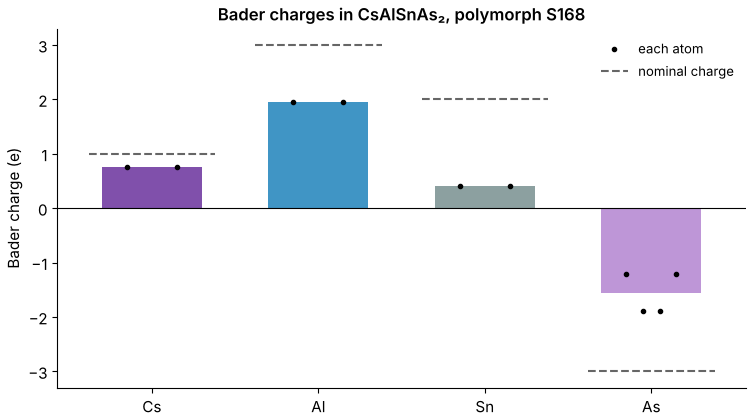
The Bader charge of each atom (dots) and each element's mean (bars), with the assumed nominal charges (dashed).

Neighbours are pairs with no third atom in the sphere that they span, and within 1.2 times either atom's nearest distance, with each distance scaled by the two covalent radii. A contact with under a fifth of the density of the densest one between the same elements is left out, as is one whose line dips twice. Along each pair's straight line the density of all electrons was interpolated, and its least value found. That lies close to the bond critical point of an unbent bond. It is low where closed shells touch, and higher where electrons are shared. Its place divides the distance into two radii.

| Pair | Distance (Å) | In the cell | Least density (e/Å³) | First radius (Å) | Second radius (Å) |
| --- | --- | --- | --- | --- | --- |
| Sn–As1 | 2.671 | 4 | 0.409 | 1.31 | 1.36 |
| Sn–As2 | 3.009 | 2 | 0.224 | 1.44 | 1.56 |
| Al–As1 | 2.487 | 2 | 0.362 | 0.90 | 1.59 |
| Al–As2 | 2.513 | 2 | 0.328 | 0.90 | 1.61 |
| Al–As2 | 2.525 | 4 | 0.331 | 0.91 | 1.62 |
| Sn–Sn | 2.966 | 1 | 0.269 | 1.48 | 1.48 |
| Al–Al | 2.999 | 2 | 0.184 | 1.50 | 1.50 |
| Cs–As1 | 3.691 | 4 | 0.067 | 1.85 | 1.85 |
| Cs–As2 | 3.779 | 4 | 0.060 | 1.85 | 1.93 |
| Cs–As1 | 3.891 | 2 | 0.047 | 1.91 | 1.98 |
| Cs–As2 | 3.958 | 4 | 0.044 | 1.94 | 2.02 |
| Cs–Sn | 3.962 | 4 | 0.052 | 1.90 | 2.06 |
| Cs–Al | 4.250 | 4 | 0.035 | 2.04 | 2.21 |
| Cs–Al | 4.456 | 2 | 0.025 | 2.14 | 2.32 |
| Cs–Al | 4.493 | 2 | 0.029 | 2.11 | 2.38 |
| Cs–Cs | 4.032 | 2 | 0.030 | 2.02 | 2.02 |

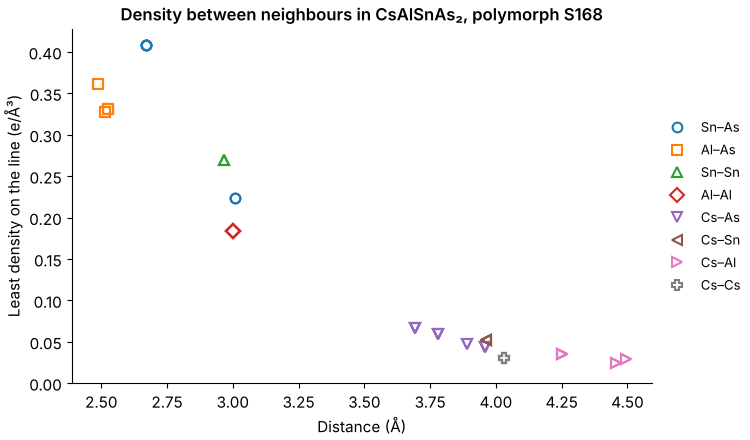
The least electron density on the straight line between each pair of neighbours, against their distance.

This is the density in e/Å³ along the densest contact of each pair of elements, against the share of the way from the first atom to the second.

| Share | Sn–As, 2.67 Å | Al–As, 2.49 Å | Sn–Sn, 2.97 Å | Al–Al, 3.00 Å | Cs–As, 3.69 Å | Cs–Sn, 3.96 Å | Cs–Al, 4.25 Å | Cs–Cs, 4.03 Å |
| --- | --- | --- | --- | --- | --- | --- | --- | --- |
| 0.15 | 22.2 | 9.18 | 17.6 | 4.11 | 6.74 | 4.8 | 3.5 | 4.43 |
| 0.20 | 9.85 | 2.54 | 6.38 | 0.922 | 2.02 | 1.63 | 1.33 | 1.56 |
| 0.25 | 3.66 | 0.823 | 2.18 | 0.332 | 1.05 | 0.838 | 0.648 | 0.793 |
| 0.30 | 1.47 | 0.429 | 0.91 | 0.228 | 0.551 | 0.411 | 0.29 | 0.38 |
| 0.35 | 0.743 | 0.362 | 0.503 | 0.205 | 0.274 | 0.193 | 0.126 | 0.173 |
| 0.40 | 0.5 | 0.373 | 0.35 | 0.194 | 0.138 | 0.0947 | 0.0596 | 0.0784 |
| 0.45 | 0.422 | 0.405 | 0.286 | 0.187 | 0.0808 | 0.0579 | 0.0378 | 0.0402 |
| 0.50 | 0.41 | 0.452 | 0.269 | 0.184 | 0.0671 | 0.053 | 0.0354 | 0.0302 |
| 0.55 | 0.443 | 0.521 | 0.286 | 0.187 | 0.0821 | 0.0686 | 0.0433 | 0.0402 |
| 0.60 | 0.518 | 0.619 | 0.35 | 0.194 | 0.125 | 0.105 | 0.059 | 0.0784 |
| 0.65 | 0.636 | 0.772 | 0.503 | 0.205 | 0.203 | 0.17 | 0.0825 | 0.173 |
| 0.70 | 0.871 | 1.09 | 0.91 | 0.228 | 0.342 | 0.293 | 0.114 | 0.38 |
| 0.75 | 1.54 | 2.11 | 2.18 | 0.332 | 0.574 | 0.578 | 0.151 | 0.793 |
| 0.80 | 4.37 | 6.29 | 6.38 | 0.922 | 1.09 | 1.58 | 0.213 | 1.56 |
| 0.85 | 17.5 | 23.6 | 17.6 | 4.11 | 3.69 | 6.31 | 0.651 | 4.43 |

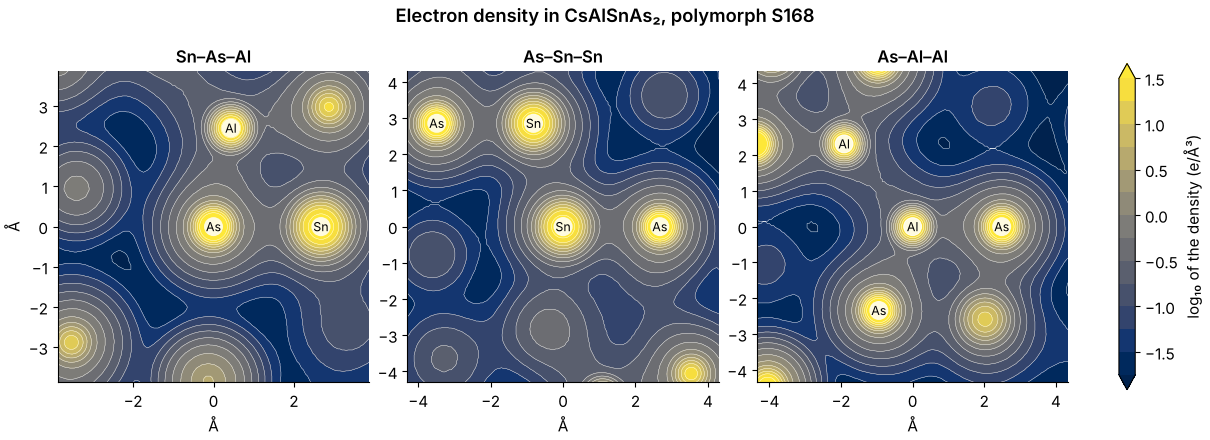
The density of all electrons in planes through Sn–As–Al, As–Sn–Sn and As–Al–Al, with contours a quarter of a decade apart. Atoms within 0.35 Å of a plane are labelled.

The electron localisation function, ELF, is near 1 where electrons pair, 0.5 in a uniform gas, and near 0 between closed shells. It was found from the smooth valence orbitals on a grid of 24×48×64 points, so it is only qualitative near a nucleus, and means nothing inside the cores. These are its values along the same lines.

| Share | Sn–As | Al–As | Sn–Sn | Al–Al | Cs–As | Cs–Sn | Cs–Al | Cs–Cs |
| --- | --- | --- | --- | --- | --- | --- | --- | --- |
| 0.25 | 0.17 | 0.67 | 0.26 | 0.29 | 0.90 | 0.90 | 0.88 | 0.90 |
| 0.30 | 0.28 | 0.81 | 0.36 | 0.40 | 0.86 | 0.83 | 0.77 | 0.84 |
| 0.35 | 0.34 | 0.86 | 0.38 | 0.44 | 0.72 | 0.62 | 0.42 | 0.69 |
| 0.40 | 0.36 | 0.88 | 0.41 | 0.45 | 0.34 | 0.21 | 0.09 | 0.30 |
| 0.45 | 0.47 | 0.87 | 0.49 | 0.43 | 0.08 | 0.05 | 0.03 | 0.04 |
| 0.50 | 0.63 | 0.85 | 0.52 | 0.43 | 0.06 | 0.07 | 0.03 | 0.01 |
| 0.55 | 0.71 | 0.81 | 0.49 | 0.43 | 0.19 | 0.28 | 0.08 | 0.04 |
| 0.60 | 0.72 | 0.77 | 0.41 | 0.45 | 0.54 | 0.58 | 0.15 | 0.30 |
| 0.65 | 0.71 | 0.75 | 0.38 | 0.44 | 0.72 | 0.63 | 0.25 | 0.69 |
| 0.70 | 0.69 | 0.70 | 0.36 | 0.40 | 0.75 | 0.50 | 0.34 | 0.84 |
| 0.75 | 0.62 | 0.60 | 0.26 | 0.29 | 0.76 | 0.45 | 0.38 | 0.90 |

| Pair | Mean ELF where the density is least |
| --- | --- |
| Sn–As | 0.53 |
| Al–As | 0.83 |
| Sn–Sn | 0.52 |
| Al–Al | 0.43 |
| Cs–As | 0.05 |
| Cs–Sn | 0.05 |
| Cs–Al | 0.02 |
| Cs–Cs | 0.01 |

Only the outer shell of Al counts in this ELF, which raises it beside that element even where a bond is ionic. A high value there doesn't show covalent bonding.

Its maxima above 0.6 that lie over 0.45 Å from every nucleus mark bonding pairs, lone pairs, or the closed outer shell of an anion or a cation. One this close to a heavy atom can lie inside its core. In a void with almost no density the function is unreliable. Those over 0.5 Å beyond the nearest atom's covalent radius aren't listed. This is the highest beside each site.

| Nearest site | ELF | Fractional position | Distance (Å) | Next nearest | Its distance (Å) |
| --- | --- | --- | --- | --- | --- |
| Cs | 0.91 | 0.125 0.271 0.688 | 0.89 | As2 | 3.14 |
| Al | 0.88 | 0.208 0.417 0.297 | 0.98 | As1 | 1.53 |
| As2 | 0.85 | 0.417 0.875 0.500 | 1.34 | Cs | 3.02 |
| As1 | 0.85 | 0.750 0.500 0.906 | 1.26 | Cs | 3.09 |
| Sn | 0.78 | 0.458 0.958 0.141 | 1.49 | Sn | 2.72 |

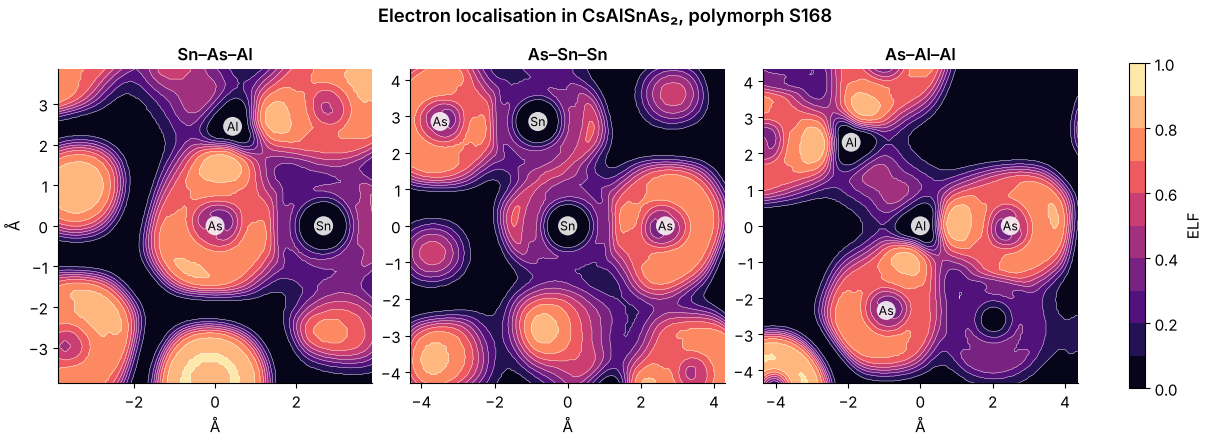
The electron localisation function of the valence electrons in planes through Sn–As–Al, As–Sn–Sn and As–Al–Al. Atoms within 0.35 Å of a plane are labelled, and values inside their cores mean nothing. Any specks or ragged edges where the density is low are numerical noise.

VASP averages an electron's electrostatic energy in the smooth density over a small sphere round each nucleus. Between atoms of one element, a lower energy tends to bind the core electrons more tightly. It isn't a core level, which also feels exchange and correlation, and the true shape of the atom's own shells inside its sphere. So calculated core levels can split by more or less. These are VASP's values in eV, with the atoms in order of atomic number.

```
 average (electrostatic) potential at core
       1 -80.4037       2 -80.4037       3 -37.7481       4 -37.6420       5 -37.6421
       6 -37.7480       7 -82.9429       8 -82.9429       9 -75.9221      10 -75.9221
```

| Site | Energy at the core (eV) | Below the element's mean (eV) | Madelung potential of the Bader charges (V) | Of the nominal charges (V) |
| --- | --- | --- | --- | --- |
| Cs | -75.922 | 0.00 | -5.77 | -8.80 |
| Al | -80.404 | 0.00 | -14.85 | -24.04 |
| Sn | -82.943 | 0.00 | -3.80 | -12.82 |
| As1 | -37.748 | +0.05 | +9.41 | +22.86 |
| As2 | -37.642 | -0.05 | +17.82 | +27.98 |

The Madelung potentials are Ewald sums over point charges at the other nuclei. A higher one binds electrons more tightly, but it leaves out the atom's own charge and the shapes of its neighbours, so it need not follow small shifts. Their energy, E = ½ Σ qV, is -8.01 eV per atom with the Bader charges and -25.91 with the nominal ones.

## Thermal expansion and heat capacity of polymorph S168

The phonons here are calculated in the learned interatomic potential that was used for the structure search.

A harmonic crystal doesn't expand. A real one does because its frequencies change with strain, so that straining it can lower the phonons' free energy at the cost of some elastic energy. Two routes are taken. The first expands to first order about the static structure, which gives every direction. The second finds the least of the free energy over several volumes, which also gives the bulk modulus against temperature, but it keeps the static shape of the cell at each volume. Neither includes the change of frequency that the phonons' own amplitudes bring.

### Polymorph S168

The structure (C2/m, 10 atoms) was taken from DFT and relaxed again in the learned potential, since phonons need a structure at rest in the forces that are used. Its volume went from 30.436 to 29.747 Å³ per atom, a change of −2.3%, and the furthest that an atom moved within the cell was 0.027 Å. The conventional cell is then a = 15.521, b = 3.994 and c = 10.313 Å, with α = 90.0°, β = 111.5° and γ = 90.0°.

The force constants come from moving each of the 10 atoms of the primitive cell by ±0.02 Å along three axes, in a supercell of 190 atoms whose shortest repeat is 18.0 Å. On a mesh of 20×10×8 wave vectors, which avoids Γ, the frequencies reach 11.07 THz and average 4.37 THz. As interpolated, the lowest is imaginary, at 0.18i THz, and the 0.03% of the modes that are imaginary or under 0.1 THz are left out of every sum.

The softest interpolated modes were calculated again in supercells that hold their wave vectors, which are given in the conventional cell's reciprocal axes.

| q | Atoms in the supercell | Lowest mode as interpolated (THz) | Calculated directly (THz) |
| --- | --- | --- | --- |
| (11/35, 1/35, −1/5) | 350 | 0.11i | 0.42 |

The mesh's modes are spread as follows, per atom of the crystal. Each mode is divided among the elements by their shares of its kinetic energy.

| Frequency (THz) | All | Al | As | Sn | Cs |
| --- | --- | --- | --- | --- | --- |
| 0.00 to 0.37 | 0.0044 | 0.0003 | 0.0016 | 0.0013 | 0.0013 |
| 0.37 to 0.74 | 0.0245 | 0.0013 | 0.0078 | 0.0071 | 0.0083 |
| 0.74 to 1.11 | 0.1299 | 0.0034 | 0.0244 | 0.0237 | 0.0784 |
| 1.11 to 1.48 | 0.2687 | 0.0070 | 0.0384 | 0.0625 | 0.1609 |
| 1.48 to 1.85 | 0.3013 | 0.0054 | 0.0444 | 0.0767 | 0.1747 |
| 1.85 to 2.22 | 0.2945 | 0.0123 | 0.0867 | 0.0808 | 0.1147 |
| 2.22 to 2.58 | 0.1902 | 0.0104 | 0.0728 | 0.0600 | 0.0470 |
| 2.58 to 2.95 | 0.1320 | 0.0106 | 0.0728 | 0.0391 | 0.0094 |
| 2.95 to 3.32 | 0.0930 | 0.0090 | 0.0635 | 0.0186 | 0.0019 |
| 3.32 to 3.69 | 0.1521 | 0.0112 | 0.0824 | 0.0577 | 0.0008 |
| 3.69 to 4.06 | 0.1010 | 0.0067 | 0.0792 | 0.0146 | 0.0005 |
| 4.06 to 4.43 | 0.0788 | 0.0049 | 0.0683 | 0.0050 | 0.0005 |
| 4.43 to 4.80 | 0.0377 | 0.0017 | 0.0342 | 0.0016 | 0.0002 |
| 4.80 to 5.17 | 0.0650 | 0.0013 | 0.0623 | 0.0012 | 0.0002 |
| 5.17 to 5.54 | 0.1007 | 0.0014 | 0.0946 | 0.0046 | 0.0001 |
| 5.54 to 5.91 | 0.1808 | 0.0032 | 0.1256 | 0.0517 | 0.0003 |
| 5.91 to 6.28 | 0.1930 | 0.0031 | 0.1237 | 0.0658 | 0.0004 |
| 6.28 to 6.65 | 0.0520 | 0.0013 | 0.0289 | 0.0217 | 0.0001 |
| 7.38 to 7.75 | 0.0485 | 0.0429 | 0.0050 | 0.0006 | 0.0000 |
| 7.75 to 8.12 | 0.0818 | 0.0708 | 0.0099 | 0.0010 | 0.0000 |
| 8.12 to 8.49 | 0.0567 | 0.0466 | 0.0097 | 0.0004 | 0.0000 |
| 8.49 to 8.86 | 0.0426 | 0.0346 | 0.0077 | 0.0003 | 0.0000 |
| 8.86 to 9.23 | 0.0854 | 0.0686 | 0.0158 | 0.0010 | 0.0000 |
| 9.23 to 9.60 | 0.0504 | 0.0398 | 0.0098 | 0.0007 | 0.0000 |
| 9.60 to 9.97 | 0.0346 | 0.0283 | 0.0059 | 0.0004 | 0.0000 |
| 9.97 to 10.34 | 0.0165 | 0.0136 | 0.0027 | 0.0002 | 0.0000 |
| 10.34 to 10.71 | 0.1120 | 0.0968 | 0.0141 | 0.0011 | 0.0000 |
| 10.71 to 11.08 | 0.0715 | 0.0633 | 0.0077 | 0.0005 | 0.0000 |

#### Heat capacity and entropy

With x = hν/kT, a mode adds k·x²eˣ/(eˣ − 1)² to the heat capacity, k[x/(eˣ − 1) − ln(1 − e⁻ˣ)] to the entropy, and hν/2 + kT ln(1 − e⁻ˣ) to the free energy. These are averaged over the mesh, and given per atom. The mean square frequency is 27.82 THz², which corresponds to a Debye temperature of (h/k)·√(5⟨ν²⟩/3) = 327 K.

| T (K) | Free energy (meV) | Energy (meV) | Entropy (k) | Cv (k) | Cv (J/(g K)) |
| --- | --- | --- | --- | --- | --- |
| 0 | 27.12 | 27.12 | 0.0000 | 0.0000 | 0.0000 |
| 30 | 26.80 | 27.85 | 0.4089 | 0.7746 | 0.0752 |
| 40 | 26.33 | 28.65 | 0.6732 | 1.0666 | 0.1035 |
| 50 | 25.64 | 29.68 | 0.9378 | 1.3074 | 0.1269 |
| 75 | 22.93 | 33.02 | 1.5604 | 1.7660 | 0.1714 |
| 100 | 18.96 | 37.19 | 2.1149 | 2.0859 | 0.2024 |
| 125 | 13.87 | 41.94 | 2.6060 | 2.3102 | 0.2242 |
| 150 | 7.77 | 47.09 | 3.0420 | 2.4683 | 0.2395 |
| 200 | −6.98 | 58.19 | 3.7817 | 2.6635 | 0.2584 |
| 250 | −24.63 | 69.92 | 4.3887 | 2.7712 | 0.2689 |
| 300 | −44.67 | 82.01 | 4.9001 | 2.8354 | 0.2751 |
| 350 | −66.75 | 94.32 | 5.3405 | 2.8763 | 0.2791 |
| 400 | −90.61 | 106.78 | 5.7265 | 2.9038 | 0.2818 |
| 450 | −116.04 | 119.33 | 6.0697 | 2.9231 | 0.2836 |
| 500 | −142.86 | 131.96 | 6.3784 | 2.9371 | 0.2850 |
| 600 | −200.21 | 157.36 | 6.9157 | 2.9557 | 0.2868 |
| 700 | −261.82 | 182.88 | 7.3722 | 2.9671 | 0.2879 |
| 800 | −327.10 | 208.48 | 7.7690 | 2.9745 | 0.2886 |
| 900 | −395.59 | 234.14 | 8.1196 | 2.9797 | 0.2891 |
| 1000 | −466.93 | 259.83 | 8.4338 | 2.9834 | 0.2895 |

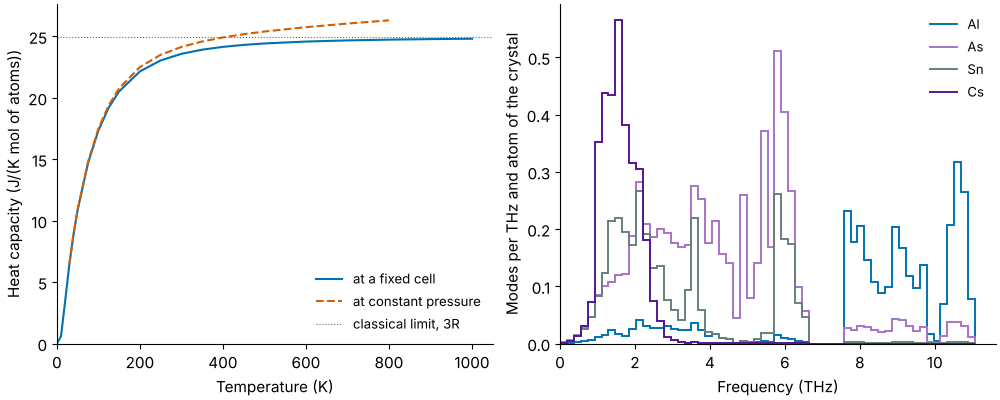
The lattice's heat capacity in S168 (left), and the density of the phonons from which it comes, divided among the elements by their shares of each mode's kinetic energy (right). The curve at constant pressure ends before the strain from warming passes 1.7% in the mean or 3% in one direction.

#### Stiffness

The cell was strained by ±0.6% in each of the six Voigt directions, with shears as engineering strains, and its atoms were relaxed each time. x, y and z are the Cartesian axes in which the conventional cell's unit vectors are a = (1.000, 0.000, 0.000), b = (0.000, 1.000, 0.000), c = (−0.366, 0.000, 0.931). Stresses are in GPa, and positive in tension.

| Strain | xx | yy | zz | yz | xz | xy | Energy (meV/atom) | Largest shift (Å) |
| --- | --- | --- | --- | --- | --- | --- | --- | --- |
| +xx | 0.207 | 0.074 | 0.083 | 0.000 | 0.017 | 0.000 | 0.116 | 0.012 |
| −xx | −0.215 | −0.080 | −0.086 | 0.000 | −0.021 | 0.000 | 0.119 | 0.012 |
| +yy | 0.076 | 0.476 | 0.044 | 0.000 | 0.006 | 0.000 | 0.267 | 0.009 |
| −yy | −0.078 | −0.499 | −0.043 | 0.000 | −0.007 | 0.000 | 0.276 | 0.009 |
| +zz | 0.083 | 0.042 | 0.406 | 0.000 | 0.081 | 0.000 | 0.229 | 0.012 |
| −zz | −0.084 | −0.044 | −0.441 | 0.000 | −0.084 | 0.000 | 0.242 | 0.012 |
| +yz | −0.001 | 0.000 | 0.001 | 0.066 | 0.000 | 0.009 | 0.037 | 0.011 |
| −yz | −0.001 | 0.000 | 0.000 | −0.066 | 0.000 | −0.009 | 0.037 | 0.011 |
| +xz | 0.018 | 0.005 | 0.081 | 0.000 | 0.095 | 0.000 | 0.053 | 0.007 |
| −xz | −0.019 | −0.007 | −0.083 | 0.000 | −0.095 | 0.000 | 0.053 | 0.007 |
| +xy | −0.002 | −0.001 | 0.000 | 0.009 | 0.000 | 0.095 | 0.053 | 0.007 |
| −xy | −0.002 | −0.001 | 0.000 | −0.009 | 0.000 | −0.095 | 0.053 | 0.007 |

Each column of the stiffness is the difference between two such stresses over 0.012. So C₁₁ = (0.207 − (−0.215))/0.012 = 35.2 GPa. Making the matrix symmetric and giving it the relaxed structure's symmetry changes no entry by more than 0.1 GPa.

| C (GPa) | xx | yy | zz | yz | xz | xy |
| --- | --- | --- | --- | --- | --- | --- |
| xx | 35.2 | 12.9 | 14.0 | 0.0 | 3.1 | 0.0 |
| yy | 12.9 | 81.2 | 7.3 | 0.0 | 1.1 | 0.0 |
| zz | 14.0 | 7.3 | 70.6 | 0.0 | 13.7 | 0.0 |
| yz | 0.0 | 0.0 | 0.0 | 11.0 | 0.0 | 1.5 |
| xz | 3.1 | 1.1 | 13.7 | 0.0 | 15.9 | 0.0 |
| xy | 0.0 | 0.0 | 0.0 | 1.5 | 0.0 | 15.9 |

Its least eigenvalue is 10.6 GPa, so it resists every strain. Its inverse is the compliance S, and one over the sum of S's upper left nine entries is the static bulk modulus under even pressure, 23.8 GPa.

#### Grüneisen parameters

The force constants were calculated again in each of the twelve strained cells. A mode with eigenvector e and angular frequency ω then has γᵢ = −⟨e|∂D/∂εᵢ|e⟩/(2ω²) = −∂ln ω/∂εᵢ, where D is the dynamical matrix, and its volume parameter is the mean of γ along x, y and z. The optical modes at Γ are these. Each tensor is given the relaxed structure's symmetry, since a supercell can have less. Modes within 0.005 THz share their mean. No separate long-range electric term is added to the phonons, so the splitting of longitudinal from transverse optical modes is missing at Γ and rough near it.

| Mode | THz | Mostly | γ xx | γ yy | γ zz | γ volume |
| --- | --- | --- | --- | --- | --- | --- |
| 4 | 1.06 | Cs 58% | 2.62 | 2.39 | 3.23 | 2.74 |
| 5 | 1.11 | Cs 65% | 2.28 | 0.95 | 1.29 | 1.51 |
| 6 | 1.31 | Cs 45% | 5.46 | 2.08 | 2.23 | 3.26 |
| 7 | 1.64 | Cs 68% | 4.42 | 1.48 | 0.96 | 2.29 |
| 8 | 1.66 | Cs 92% | 1.26 | 1.39 | 3.91 | 2.19 |
| 9 | 1.69 | Sn 40% | 3.25 | 0.78 | −0.18 | 1.28 |
| 10 | 1.94 | As 53% | 1.07 | 1.28 | 4.63 | 2.33 |
| 11 | 2.17 | Cs 42% | 2.75 | 1.72 | 1.34 | 1.94 |
| 12 | 2.22 | As 68% | 1.04 | 0.08 | 0.71 | 0.61 |
| 13 | 2.27 | Cs 63% | 3.32 | 2.13 | 0.75 | 2.07 |
| 14 | 2.70 | As 56% | 0.94 | 0.58 | 3.27 | 1.60 |
| 15 | 2.98 | As 65% | 1.10 | 0.98 | 3.20 | 1.76 |
| 16 | 3.27 | As 86% | 0.44 | −0.16 | 1.00 | 0.42 |
| 17 | 3.51 | Sn 61% | 0.94 | 0.34 | 4.70 | 1.99 |
| 18 | 4.13 | As 84% | 0.25 | 0.67 | 1.29 | 0.74 |
| 19 | 4.83 | As 97% | −0.08 | 0.36 | 1.27 | 0.52 |
| 20 | 5.58 | As 99% | 0.16 | 1.17 | 0.76 | 0.70 |
| 21 | 5.73 | As 64% | 0.76 | 1.47 | −0.37 | 0.62 |
| 22 | 5.77 | As 63% | 0.77 | 1.43 | −0.23 | 0.66 |
| 23 | 6.24 | As 59% | 0.42 | 1.17 | 0.03 | 0.54 |
| 24 | 6.52 | As 53% | 0.55 | 1.31 | 0.16 | 0.67 |
| 25 | 8.18 | Al 88% | 0.68 | 0.50 | 1.16 | 0.78 |
| 26 | 8.21 | Al 79% | 0.15 | 2.27 | −0.42 | 0.67 |
| 27 | 9.01 | Al 89% | −0.03 | 1.98 | −0.07 | 0.63 |
| 28 | 9.38 | Al 82% | 0.08 | −0.07 | 1.30 | 0.44 |
| 29 | 10.30 | Al 78% | 0.11 | 0.93 | 0.52 | 0.52 |
| 30 | 11.08 | Al 87% | −0.15 | 0.34 | 0.89 | 0.36 |

Over the whole mesh, with the branches numbered by frequency at each wave vector:

| Branch | Range (THz) | Mean γ | Its standard deviation | Heat capacity at 300 K (k) | Mostly |
| --- | --- | --- | --- | --- | --- |
| 1 | 0.18i to 1.13 | 3.77 | 2.05 | 0.991 | Cs 64% |
| 2 | 0.18 to 1.34 | 2.51 | 0.94 | 0.997 | Cs 57% |
| 3 | 0.28 to 1.53 | 2.18 | 0.78 | 0.997 | Cs 52% |
| 4 | 1.00 to 1.68 | 1.96 | 0.48 | 0.996 | Cs 53% |
| 5 | 1.09 to 1.75 | 2.03 | 0.49 | 0.995 | Cs 70% |
| 6 | 1.28 to 1.91 | 1.68 | 0.61 | 0.994 | Cs 61% |
| 7 | 1.43 to 1.98 | 1.53 | 0.51 | 0.994 | Cs 56% |
| 8 | 1.49 to 2.20 | 1.53 | 0.38 | 0.992 | Cs 42% |
| 9 | 1.58 to 2.31 | 1.54 | 0.42 | 0.992 | Cs 40% |
| 10 | 1.78 to 2.48 | 1.47 | 0.40 | 0.990 | Cs 37% |
| 11 | 2.00 to 2.62 | 1.41 | 0.40 | 0.989 | As 36% |
| 12 | 2.08 to 2.71 | 1.22 | 0.35 | 0.988 | Sn 40% |
| 13 | 2.26 to 3.02 | 1.10 | 0.42 | 0.985 | As 58% |
| 14 | 2.38 to 3.40 | 1.06 | 0.38 | 0.982 | As 62% |
| 15 | 2.98 to 3.63 | 1.42 | 0.44 | 0.976 | As 56% |
| 16 | 3.29 to 3.92 | 1.22 | 0.52 | 0.973 | As 64% |
| 17 | 3.49 to 4.27 | 0.89 | 0.51 | 0.968 | As 75% |
| 18 | 3.77 to 4.58 | 0.64 | 0.10 | 0.962 | As 87% |
| 19 | 4.73 to 5.36 | 0.52 | 0.04 | 0.948 | As 95% |
| 20 | 5.32 to 5.65 | 0.60 | 0.08 | 0.938 | As 95% |
| 21 | 5.69 to 5.88 | 0.70 | 0.06 | 0.932 | As 65% |
| 22 | 5.78 to 6.01 | 0.70 | 0.07 | 0.929 | As 64% |
| 23 | 5.96 to 6.37 | 0.67 | 0.07 | 0.925 | As 67% |
| 24 | 6.16 to 6.58 | 0.74 | 0.06 | 0.919 | As 56% |
| 25 | 7.57 to 8.21 | 0.86 | 0.07 | 0.879 | Al 88% |
| 26 | 7.78 to 8.60 | 0.75 | 0.10 | 0.868 | Al 83% |
| 27 | 8.60 to 9.15 | 0.53 | 0.09 | 0.846 | Al 81% |
| 28 | 9.14 to 9.86 | 0.37 | 0.04 | 0.829 | Al 80% |
| 29 | 10.11 to 10.71 | 0.51 | 0.04 | 0.796 | Al 85% |
| 30 | 10.60 to 11.07 | 0.41 | 0.04 | 0.785 | Al 89% |

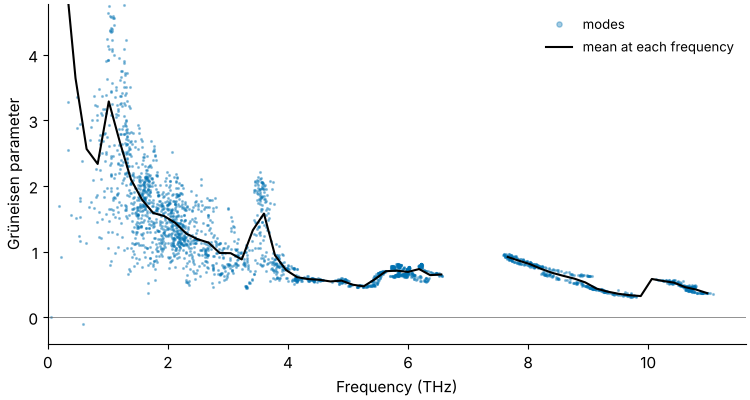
The volume Grüneisen parameters of 2,500 modes of S168 picked at random from the mesh, of which 13 lie outside the plot. A positive one softens as the crystal swells. Modes with a negative one hold 0.0% of the heat capacity at 300 K.

#### Expansion to first order

Warming at a fixed cell builds up a thermal pressure, positive in compression, whose slope with temperature is Σ c·γᵢ/V over the modes, where c is a mode's heat capacity. Letting the cell yield turns that into α = S·Σ c·γ/V. At 300 K, Cv = 2.8354 k per atom and V = 29.747 Å³ per atom, so Cv/V = 1.3160 MPa/K.

| Direction | γ, weighted by heat capacity | Thermal pressure's slope (MPa/K) | α (10⁻⁶/K) |
| --- | --- | --- | --- |
| xx | 1.128 | 1.484 | 29.90 |
| yy | 1.160 | 1.526 | 12.20 |
| zz | 1.464 | 1.926 | 23.23 |
| yz | 0.000 | 0.000 | 0.00 |
| xz | 0.129 | 0.169 | −16.11 |
| xy | 0.000 | 0.000 | 0.00 |

The first three add up to a volume coefficient of 65.3×10⁻⁶/K, and the shears are engineering strains. The tensor's principal values are 12.2, 17.8, 35.3×10⁻⁶/K. Zero-point motion alone swells the static cell by 0.43% in volume. The heat capacity at constant pressure adds T·V·α·C·α, which is 0.0679 k per atom at 300 K.

| T (K) | γ = αBV/Cv | α along a (10⁻⁶/K) | along b | along c | α volume | Volume over the static one (%) | Cp (J/(K mol of atoms)) |
| --- | --- | --- | --- | --- | --- | --- | --- |
| 30 | 2.012 | 16.29 | 2.74 | 16.04 | 30.36 | 0.466 | 6.453 |
| 40 | 1.849 | 20.44 | 3.80 | 19.94 | 38.43 | 0.500 | 8.894 |
| 50 | 1.726 | 23.05 | 4.73 | 22.44 | 43.96 | 0.542 | 10.913 |
| 75 | 1.519 | 26.48 | 6.76 | 25.70 | 52.26 | 0.663 | 14.773 |
| 100 | 1.399 | 28.03 | 8.34 | 27.20 | 56.84 | 0.800 | 17.485 |
| 125 | 1.325 | 28.81 | 9.49 | 28.03 | 59.65 | 0.946 | 19.404 |
| 150 | 1.278 | 29.23 | 10.30 | 28.54 | 61.47 | 1.097 | 20.771 |
| 200 | 1.225 | 29.64 | 11.31 | 29.13 | 63.58 | 1.411 | 22.501 |
| 250 | 1.198 | 29.82 | 11.87 | 29.43 | 64.69 | 1.731 | 23.501 |
| 300 | 1.183 | 29.91 | 12.20 | 29.61 | 65.33 | 2.057 | 24.139 |
| 350 | 1.173 | 29.96 | 12.41 | 29.72 | 65.73 | 2.384 | 24.582 |
| 400 | 1.167 | 29.99 | 12.55 | 29.79 | 66.00 | 2.714 | 24.912 |
| 450 | 1.162 | 30.01 | 12.65 | 29.84 | 66.18 | 3.044 | 25.174 |
| 500 | 1.159 | 30.03 | 12.72 | 29.88 | 66.32 | 3.375 | 25.391 |
| 600 | 1.155 | 30.05 | 12.81 | 29.93 | 66.50 | 4.040 | 25.747 |
| 700 | 1.152 | 30.06 | 12.87 | 29.96 | 66.60 | 4.705 | 26.041 |
| 800 | 1.150 | 30.07 | 12.91 | 29.98 | 66.67 | 5.372 | 26.303 |

Under 30 K the mesh is too coarse for the few modes that count. By 900 K the strain from warming has passed 1.7% in the mean or 3% in one direction, and a theory of first order gives no value.

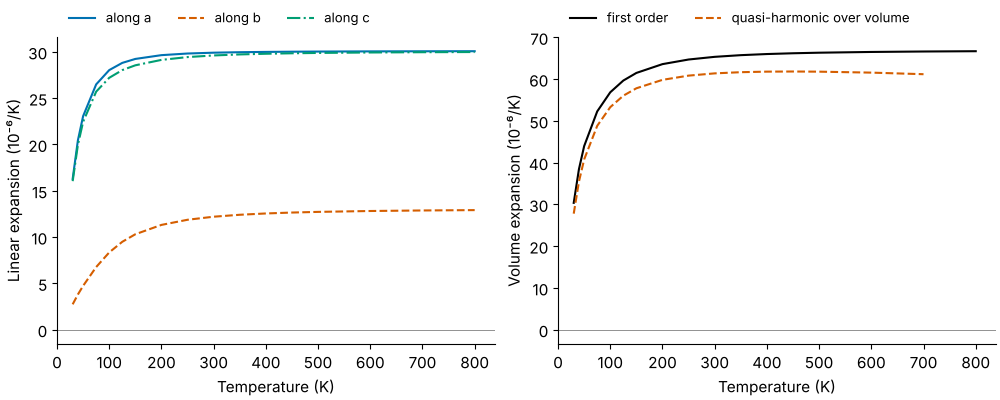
The coefficients of thermal expansion of S168, along the conventional cell's axes to first order (left) and of its volume (right). The first-order curves end before the strain from warming passes 1.7% in the mean or 3% in one direction. The quasi-harmonic curve ends where its least free energy leaves the volumes in the fit, or at 1,000 K.

#### The quasi-harmonic approximation over volume

At each of these volumes the cell's shape and the atoms were relaxed in the static potential, and the phonons were calculated again. Energies are in meV per atom, the static one being measured from the static minimum.

| Change (%) | Volume (Å³/atom) | Static energy | Static pressure (GPa) | Lowest mode (THz) | Mean (THz) | Phonons' free energy at 0 K | 300 K | 600 K | 900 K | In the fit |
| --- | --- | --- | --- | --- | --- | --- | --- | --- | --- | --- |
| −3.5 | 28.705 | 2.90 | 0.924 | 0.06i | 4.481 | 27.80 | −41.66 | −194.35 | −386.84 | yes |
| −2.0 | 29.152 | 0.92 | 0.505 | 0.12i | 4.433 | 27.50 | −42.96 | −196.89 | −390.65 | yes |
| −1.0 | 29.449 | 0.22 | 0.245 | 0.16i | 4.403 | 27.31 | −43.80 | −198.54 | −393.10 | yes |
| 0.0 | 29.747 | 0.00 | 0.000 | 0.18i | 4.371 | 27.12 | −44.67 | −200.21 | −395.59 | yes |
| 1.0 | 30.044 | 0.22 | −0.232 | 0.19i | 4.341 | 26.93 | −45.58 | −202.01 | −398.27 | yes |
| 2.0 | 30.342 | 0.85 | −0.450 | 0.26i | 4.311 | 26.74 | −46.48 | −203.75 | −400.87 | yes |
| 3.5 | 30.788 | 2.53 | −0.752 | 0.34i | 4.268 | 26.47 | −47.72 | −206.18 | −404.48 | yes |
| 5.0 | 31.234 | 5.02 | −1.028 | 0.39i | 4.232 | 26.25 | −48.70 | −208.09 | −407.32 | yes |
| 7.0 | 31.829 | 9.47 | −1.360 | 0.50i | 4.172 | 25.88 | −50.80 | −212.21 | −413.47 | no |
| 9.5 | 32.573 | 16.64 | −1.725 | 0.57i | 4.117 | 25.54 | −52.48 | −215.50 | −418.37 | no |

Modes that are imaginary or under 0.1 THz are left out of the sums, and take their entropy with them. So the fit uses the longest run of volumes round the static one in which a real lowest mode keeps a third of its frequency, the share that is left out changes by under 0.05%, the cell relaxed, and the results lie on smooth curves.

The static energy is fitted by a third-order Birch–Murnaghan curve, which gives the calculated pressures within 0.01 GPa, and the phonons' free energy by a parabola, which misses it at 300 K by at most 0.105 meV per atom. Their sum F is least at the equilibrium volume. There B = V·∂²F/∂V², α = (∂s/∂V)/B with s the entropy, and Cp = Cv + T·V·B·α².

| T (K) | Volume (Å³/atom) | B (GPa) | α volume (10⁻⁶/K) | The same to first order | Cp (J/(K mol of atoms)) |
| --- | --- | --- | --- | --- | --- |
| 0 | 29.8717 | 23.6 | 0.0 | 0.0 | 0.000 |
| 50 | 29.9027 | 23.5 | 40.8 | 44.0 | 10.960 |
| 75 | 29.9368 | 23.4 | 48.8 | 52.3 | 14.808 |
| 100 | 29.9748 | 23.3 | 53.3 | 56.8 | 17.509 |
| 125 | 30.0159 | 23.2 | 56.0 | 59.6 | 19.416 |
| 150 | 30.0588 | 23.1 | 57.8 | 61.5 | 20.771 |
| 200 | 30.1473 | 23.0 | 59.8 | 63.6 | 22.476 |
| 250 | 30.2384 | 22.8 | 60.8 | 64.7 | 23.451 |
| 300 | 30.3313 | 22.6 | 61.4 | 65.3 | 24.063 |
| 350 | 30.4248 | 22.5 | 61.7 | 65.7 | 24.480 |
| 400 | 30.5190 | 22.3 | 61.8 | 66.0 | 24.784 |
| 450 | 30.6132 | 22.1 | 61.8 | 66.2 | 25.018 |
| 500 | 30.7080 | 22.0 | 61.8 | 66.3 | 25.207 |
| 600 | 30.8977 | 21.7 | 61.5 | 66.5 | 25.500 |
| 700 | 31.0879 | 21.5 | 61.2 | 66.6 | 25.726 |

By 800 K the least free energy has left the volumes in the fit, and no value is given.

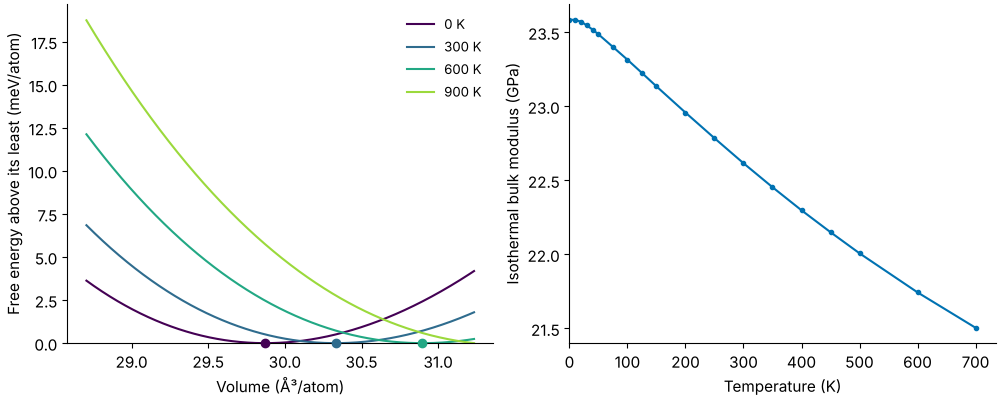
The fitted quasi-harmonic free energy of S168 against volume, each curve measured from its own lowest value, with a dot on each minimum that lies inside the range (left). The bulk modulus is the curvature at the minimum (right).

#### Error bars

The first-order calculation was repeated with a supercell of 90 atoms, a mesh of 14×8×6 and strains of ±1.0%. Its lowest mode is 0.28i THz. At 300 K the two runs give the following.

| Run | α along a (10⁻⁶/K) | along b | along c | α volume | γ = αBV/Cv | Static B (GPa) | Cp (J/(K mol of atoms)) | Entropy (J/(K mol of atoms)) |
| --- | --- | --- | --- | --- | --- | --- | --- | --- |
| Main | 29.91 | 12.20 | 29.61 | 65.33 | 1.18 | 23.82 | 24.14 | 40.74 |
| Repeated | 31.00 | 11.85 | 25.83 | 63.37 | 1.15 | 23.86 | 24.10 | 40.76 |

The fit over volume was repeated without an outer volume.

| Fit | B (GPa) | α volume (10⁻⁶/K) |
| --- | --- | --- |
| All volumes | 22.62 | 61.37 |
| Without the smallest | 23.30 | 59.61 |
| Without the largest | 21.42 | 68.96 |

| Value | Source | Arithmetic | Change |
| --- | --- | --- | --- |
| Volume expansion, first order (10⁻⁶/K) | supercell, mesh and strain | 63.37 − 65.33 | −1.96 |
| Volume expansion, first order (10⁻⁶/K) | the two theories | 61.37 − 65.33 | −3.96 |
| Volume expansion, quasi-harmonic over volume (10⁻⁶/K) | the two theories | 65.33 − 61.37 | 3.96 |
| Volume expansion, quasi-harmonic over volume (10⁻⁶/K) | the fit's range | 68.96 − 61.37 | 7.59 |
| Grüneisen parameter, αBV/Cv | supercell, mesh and strain | 1.15 − 1.18 | −0.03 |
| Grüneisen parameter, αBV/Cv | the two theories | −3.96 × 0.0181, which is BV/Cv in 10⁶ K | −0.07 |
| Cp (J/(K mol of atoms)) | supercell, mesh and strain | 24.10 − 24.14 | −0.04 |
| Cp (J/(K mol of atoms)) | the expansion's bar | 2 × 4.42/65.33 × 0.56, which is Cp − Cv | 0.08 |
| Vibrational entropy (J/(K mol of atoms)) | supercell, mesh and strain | 40.76 − 40.74 | 0.02 |
| Static bulk modulus (GPa) | supercell, mesh and strain | 23.86 − 23.82 | 0.04 |
| Bulk modulus, quasi-harmonic over volume (GPa) | the fit's range | 21.42 − 22.62 | −1.20 |

A value's bar is the root of the sum of the squares of its changes, and at least one in the last place that is printed.

### The polymorph's values

| At 300 K | Value | Error bar | The bar covers |
| --- | --- | --- | --- |
| Volume expansion, first order (10⁻⁶/K) | 65.3 | ±4.4 | supercell, mesh and strain; the two theories |
| Volume expansion, quasi-harmonic over volume (10⁻⁶/K) | 61.4 | ±8.6 | the two theories; the fit's range |
| Grüneisen parameter, αBV/Cv | 1.18 | ±0.08 | supercell, mesh and strain; the two theories |
| Cp (J/(K mol of atoms)) | 24.14 | ±0.09 | supercell, mesh and strain; the expansion's bar |
| Vibrational entropy (J/(K mol of atoms)) | 40.74 | ±0.02 | supercell, mesh and strain |
| Static bulk modulus (GPa) | 23.8 | ±0.1 | supercell, mesh and strain |
| Bulk modulus, quasi-harmonic over volume (GPa) | 22.6 | ±1.2 | the fit's range |
| Cp (J/(g K)) | 0.282 | ±0.001 | supercell, mesh and strain; the expansion's bar |
| Debye temperature of the hot limit, from the mean square frequency (K) | 327 | not calculated | nothing |

The linear expansion of S168 at 300 K, to first order and in 10⁻⁶/K, is:

| Run | Along a | Along b | Along c | Least principal value | Middle | Greatest |
| --- | --- | --- | --- | --- | --- | --- |
| Main | 29.9 | 12.2 | 29.6 | 12.2 | 17.8 | 35.3 |
| Repeated with other settings | 31.0 | 11.8 | 25.8 | 11.8 | 18.0 | 33.5 |

As a test, six supercells were drawn from the harmonic phonons' own distribution of displacements, with zero-point motion. This is the rms force that the harmonic constants miss in them, as a share of the whole, at the first of 100, 300 and 600 K where it passes 40%. A large share need not shift an element's mean frequency much.

| T (K) | All atoms of S168 | Al | As | Sn | Cs |
| --- | --- | --- | --- | --- | --- |
| 600 | 34% | 32% | 34% | 33% | 43% |

No bar covers anharmonicity beyond the quasi-harmonic level or the functional's error. With the force constants interpolated between the supercell's own wave vectors, S168 has imaginary modes down to 0.18i THz, which are left out of any sum that meets them. At q = (11/35, 1/35, −1/5) in the conventional cell's reciprocal axes, interpolation gives 0.11i THz, and a supercell that holds that wave vector gives 0.42 THz. So that mode is an artefact of the interpolation. For Cs in S168 43% of the rms force isn't harmonic at 600 K, so that element's motion is rough from there. No separate long-range electric term is added to the phonons, so the splitting of longitudinal from transverse optical modes is missing at Γ and rough near it. Values above room temperature assume that the phase survives.

The route over volume fits a parabola to the phonons' free energy and entropy. On the same volumes, other polynomials give:

| T (K) | Fit | Volume expansion (10⁻⁶/K) | Bulk modulus (GPa) |
| --- | --- | --- | --- |
| 600 | Parabola, as above | 61.5 | 21.7 |
| 600 | Cubic | 43.5 | 29.2 |
| 600 | Quartic | 36.3 | 35.2 |

So these quasi-harmonic values hang on the fit's order, which no bar covers. The higher orders also follow the noise more, so they don't replace the parabola's.

## Inelastic neutron scattering of polymorph S168

The phonons here are calculated in the learned interatomic potential that was used for the structure search.

A neutron that creates a phonon loses that phonon's energy, so the scattering at each momentum transfer Q maps the spectrum. For one mode of angular frequency ω and eigenvector e, the strength is |Σ b·exp(−Q·U·Q/2)·(Q·e)/√m|²·(n + 1)·ħ/(2ω). Σ runs over the primitive cell's N atoms, b is the natural element's coherent scattering length in pymatgen's table, U the atom's mean square displacement, m its mass and n the mode's occupation. The dynamical matrix is taken at Q with the atoms' positions in its phases, so e already holds the phase factor through which the atoms interfere. S(Q, E) is the sum of the strengths in an energy bin, averaged over the directions of Q, and divided by N and by the bin's width. Modes under 0.1 THz are left out.

### Polymorph S168

The phonons are the learned potential's, from a supercell of 190 atoms. In each of 40 shells of Q, 0.25 1/Å thick, 100 vectors were drawn at random. The table gives S(Q, E) in thousandths of fm² per meV and atom, averaged over ranges of Q in 1/Å. Empty rows are skipped. Below the optical modes the scattering comes from few of the vectors, and is the least sure. Warming fills the low modes, but its thermal factor also weakens every one-phonon line, so the warm spectrum can lie under the cold one at high energies.

| Energy (meV) | 20 K, Q 0 to 2 | 20 K, Q 2 to 4 | 20 K, Q 4 to 6 | 20 K, Q 6 to 8 | 20 K, Q 8 to 10 | 300 K, Q 2 to 10 |
| --- | --- | --- | --- | --- | --- | --- |
| 0.0 to 1.2 | 0.4 | 13.5 | 41.8 | 59.7 | 103.6 | 359.7 |
| 1.2 to 2.4 | 2.0 | 17.2 | 53.0 | 65.1 | 232.7 | 378.9 |
| 2.4 to 3.6 | 1.7 | 35.9 | 64.0 | 115.7 | 209.6 | 375.9 |
| 3.6 to 4.8 | 5.9 | 57.3 | 139.3 | 276.5 | 405.3 | 544.1 |
| 4.8 to 6.0 | 7.1 | 72.9 | 187.7 | 334.7 | 498.2 | 584.5 |
| 6.0 to 7.1 | 7.4 | 71.0 | 168.7 | 302.5 | 430.7 | 462.5 |
| 7.1 to 8.3 | 5.7 | 47.0 | 124.6 | 223.4 | 297.4 | 306.7 |
| 8.3 to 9.5 | 5.7 | 58.5 | 144.7 | 273.0 | 392.4 | 354.3 |
| 9.5 to 10.7 | 3.1 | 26.2 | 73.1 | 126.0 | 187.0 | 159.6 |
| 10.7 to 11.9 | 2.4 | 23.4 | 58.9 | 106.5 | 185.7 | 135.6 |
| 11.9 to 13.1 | 1.5 | 17.6 | 44.5 | 82.7 | 118.5 | 91.5 |
| 13.1 to 14.3 | 1.1 | 14.9 | 36.4 | 54.2 | 87.0 | 64.8 |
| 14.3 to 15.5 | 2.8 | 25.5 | 64.7 | 122.8 | 190.4 | 120.1 |
| 15.5 to 16.7 | 1.5 | 15.5 | 38.0 | 65.0 | 99.1 | 64.4 |
| 16.7 to 17.9 | 0.9 | 9.8 | 23.8 | 51.0 | 73.0 | 44.1 |
| 17.9 to 19.1 | 0.9 | 7.2 | 25.0 | 43.0 | 62.6 | 36.8 |
| 19.1 to 20.2 | 0.6 | 5.9 | 12.4 | 30.0 | 41.8 | 22.6 |
| 20.2 to 21.4 | 0.7 | 6.2 | 15.5 | 24.6 | 38.7 | 21.4 |
| 21.4 to 22.6 | 1.2 | 8.2 | 22.4 | 36.0 | 69.5 | 31.9 |
| 22.6 to 23.8 | 1.9 | 11.3 | 33.8 | 55.4 | 84.0 | 41.4 |
| 23.8 to 25.0 | 5.1 | 22.7 | 60.4 | 111.8 | 178.7 | 77.2 |
| 25.0 to 26.2 | 2.1 | 10.1 | 25.9 | 50.5 | 79.1 | 32.8 |
| 26.2 to 27.4 | 0.5 | 3.1 | 9.1 | 11.2 | 24.0 | 8.9 |
| 31.0 to 32.2 | 0.8 | 3.7 | 10.7 | 18.9 | 29.5 | 12.2 |
| 32.2 to 33.3 | 0.8 | 4.1 | 11.0 | 21.7 | 35.4 | 13.8 |
| 33.3 to 34.5 | 0.7 | 3.5 | 10.2 | 19.9 | 27.1 | 11.9 |
| 34.5 to 35.7 | 0.4 | 2.5 | 4.5 | 11.6 | 17.9 | 7.0 |
| 35.7 to 36.9 | 0.6 | 2.5 | 6.9 | 13.8 | 19.7 | 8.2 |
| 36.9 to 38.1 | 1.1 | 4.0 | 11.7 | 21.6 | 33.0 | 12.8 |
| 38.1 to 39.3 | 0.6 | 2.5 | 7.2 | 14.0 | 19.6 | 7.7 |
| 39.3 to 40.5 | 0.4 | 2.5 | 6.4 | 14.7 | 20.2 | 7.7 |
| 40.5 to 41.7 | 0.0 | 0.3 | 0.8 | 1.4 | 2.0 | 0.8 |
| 41.7 to 42.9 | 0.3 | 1.0 | 2.6 | 6.8 | 8.7 | 3.3 |
| 42.9 to 44.1 | 1.2 | 4.5 | 11.8 | 22.5 | 32.4 | 12.5 |
| 44.1 to 45.2 | 1.2 | 4.2 | 12.1 | 20.7 | 34.8 | 12.5 |
| 45.2 to 46.4 | 0.1 | 0.3 | 1.2 | 2.0 | 2.3 | 1.0 |

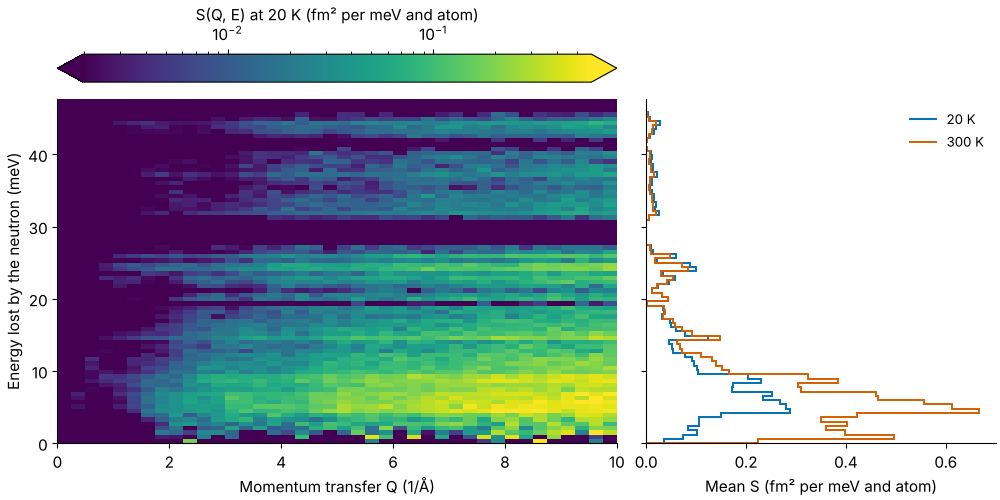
The coherent one-phonon scattering by a powder of S168 at 20 K (left, on a logarithmic scale), and its mean over Q from 2 to 10 1/Å at two temperatures (right). The speckle comes from sampling 100 vectors in each shell of Q.

These are the peaks of the mean spectrum at 20 K. A peak is a bin, 0.60 meV wide, that stands over three combined standard errors above the dip between it and any higher one. The search starts after the first bin that lies wholly above 0.1 THz, and at most the ten highest are listed.

| Energy (meV) | THz | S (fm² per meV and atom) | Standard error of S over ten batches of directions |
| --- | --- | --- | --- |
| 4.5 | 1.08 | 0.2887 | ±0.0057 |
| 8.6 | 2.09 | 0.2304 | ±0.0061 |
| 14.6 | 3.53 | 0.1239 | ±0.0036 |
| 19.9 | 4.82 | 0.0429 | ±0.0038 |
| 22.9 | 5.54 | 0.0577 | ±0.0024 |
| 24.1 | 5.83 | 0.0994 | ±0.0024 |
| 25.9 | 6.26 | 0.0604 | ±0.0018 |
| 31.9 | 7.70 | 0.0252 | ±0.0008 |
| 37.2 | 9.00 | 0.0208 | ±0.0010 |
| 44.4 | 10.73 | 0.0277 | ±0.0010 |

### Limits

As a test, six supercells were drawn from the harmonic phonons' own distribution of displacements, with zero-point motion. This is the rms force that the harmonic constants miss in them, as a share of the whole, at the first of 100, 300 and 600 K where it passes 40%. A large share need not shift an element's mean frequency much.

| T (K) | All atoms of S168 | Al | As | Sn | Cs |
| --- | --- | --- | --- | --- | --- |
| 600 | 34% | 32% | 34% | 33% | 43% |

The bars cover the sampling alone. Incoherent scattering, absorption, scattering by several phonons and the modes' widths are left out, as is which Q and E an instrument can reach. With the force constants interpolated between the supercell's own wave vectors, S168 has imaginary modes down to 0.18i THz, which are left out of any sum that meets them. At q = (11/35, 1/35, −1/5) in the conventional cell's reciprocal axes, interpolation gives 0.11i THz, and a supercell that holds that wave vector gives 0.42 THz. So that mode is an artefact of the interpolation. For Cs in S168 43% of the rms force isn't harmonic at 600 K, so that element's motion is rough from there. No separate long-range electric term is added to the phonons, so the splitting of longitudinal from transverse optical modes is missing at Γ and rough near it.

## Powder patterns and thermal motion of polymorph S168

DFT here is VASP in r²SCAN+rVV10.

The phonons here are calculated in the learned interatomic potential that was used for the structure search.

A powder pattern is how a laboratory would recognise the phase. The lines' places follow from the cell by Bragg's law, λ = 2d sin θ, and their strengths from the structure factor F = Σ f·exp(−2π² g·U·g)·exp(2πi g·r), summed over the atoms. Here g is the reciprocal vector of length 1/d, r an atom's place, U its tensor of mean square displacements, and f its scattering strength. For X-rays f starts at the atomic number and falls with sin θ/λ, and for neutrons it's a fixed length, which doesn't grow with the atomic number. Both come from standard tables for neutral, natural atoms. The wavelength is set to λ = 1.5406 Å (copper Kα₁) throughout.

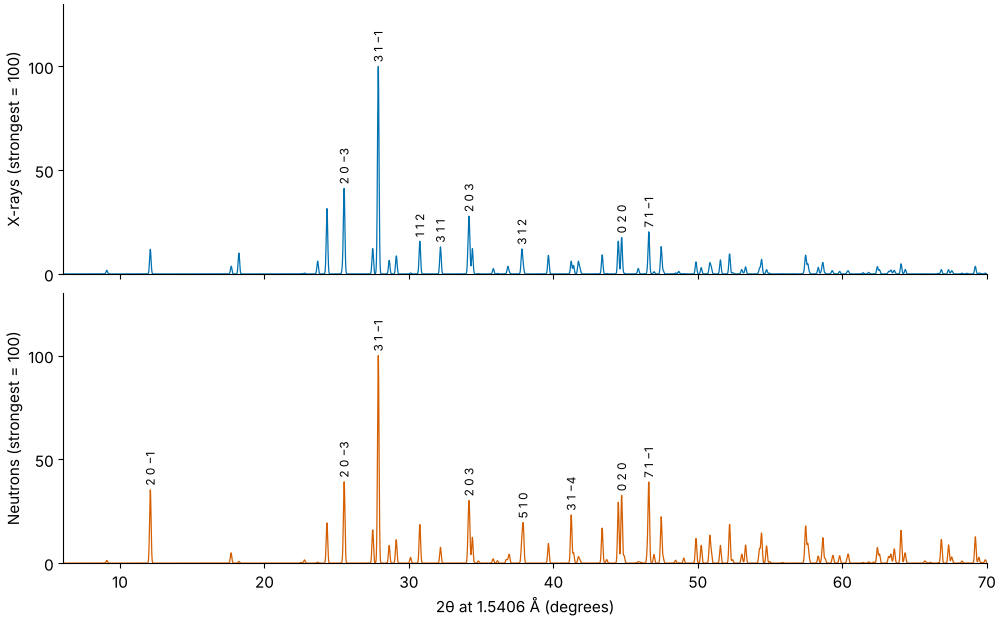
The calculated powder pattern of S168, for X-rays (top) and neutrons (bottom). Lines are given a full width of 0.12°, and some strong peaks are labelled, in the conventional cell of S168, by the reflection that adds the most at their top.

### Polymorph S168

DFT's static cell, in C2/m, has a = 15.636, b = 4.032 and c = 10.396 Å, with α = 90.0°, β = 111.8° and γ = 90.0°. The thermal strain comes from the learned potential's phonons in twelve strained cells. To first order it is the elastic compliance times Σ E·γ/V, where E is a mode's energy with its zero-point part, γ its Grüneisen tensor and V the volume. At 300 K that gives 0.91%, 0.42% and 0.91% along a, b and c. The cell then has a = 15.778, b = 4.049 and c = 10.491 Å, with α = 90.0°, β = 112.0° and γ = 90.0°, which is 2.1% larger in volume. The fractional coordinates are left as DFT's.

#### Thermal motion

An atom of mass m has U = Σ E·e·e*/(m·ω²), averaged over the mesh's wave vectors and summed over the branches, where E is a mode's energy with its zero-point part and e the atom's part of its eigenvector. These come from the learned potential's harmonic phonons, on a mesh of 20×10×8. A finite mesh misses a little of the longest waves' motion. At 300 K the distinct sites have the following, in Å², with B = 8π²U for the mean.

| Element and Wyckoff letter | x | y | z | Least U | Middle | Greatest | Mean U | B |
| --- | --- | --- | --- | --- | --- | --- | --- | --- |
| Al i | 0.7956 | 0.0000 | 0.6112 | 0.0111 | 0.0115 | 0.0180 | 0.0135 | 1.07 |
| As i | 0.8139 | 0.0000 | 0.8592 | 0.0132 | 0.0143 | 0.0172 | 0.0149 | 1.18 |
| As i | 0.8703 | 0.5000 | 0.5504 | 0.0112 | 0.0133 | 0.0138 | 0.0128 | 1.01 |
| Sn i | 0.9262 | 0.5000 | 0.8602 | 0.0131 | 0.0154 | 0.0191 | 0.0159 | 1.25 |
| Cs i | 0.6009 | 0.5000 | 0.7384 | 0.0201 | 0.0213 | 0.0356 | 0.0257 | 2.03 |

| T (K) | Mean U of Al | Mean U of As | Mean U of Sn | Mean U of Cs |
| --- | --- | --- | --- | --- |
| 0 | 0.0030 | 0.0021 | 0.0019 | 0.0026 |
| 100 | 0.0056 | 0.0051 | 0.0056 | 0.0088 |
| 200 | 0.0094 | 0.0094 | 0.0107 | 0.0172 |
| 300 | 0.0135 | 0.0138 | 0.0159 | 0.0257 |
| 400 | 0.0178 | 0.0184 | 0.0211 | 0.0342 |
| 600 | 0.0263 | 0.0274 | 0.0316 | 0.0512 |
| 900 | 0.0393 | 0.0411 | 0.0474 | 0.0768 |

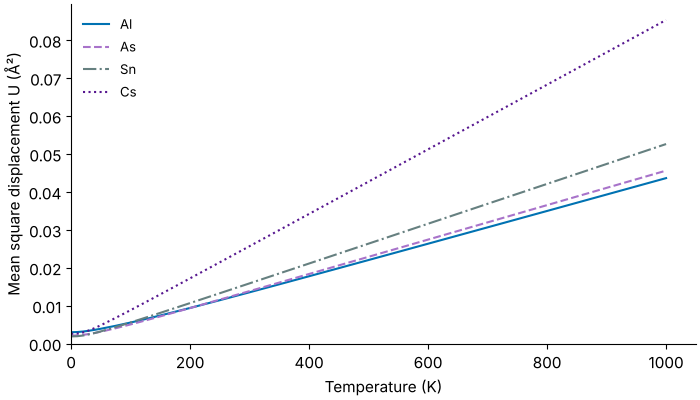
The harmonic mean square displacement along one direction in S168, averaged over directions and over each element's atoms. What remains at 0 K is zero-point motion.

#### The strongest X-ray line, worked through

For 3 1 −1, d = 3.1975 Å, so 2θ = 27.88° and sin θ/λ = 0.1564 per Å. Each element's sum is over its atoms in the calculated cell of 10, and holds their phases and thermal factors.

| Element | f (electrons) | Sum, real part | Imaginary part |
| --- | --- | --- | --- |
| Al | 9.92 | 0.313 | 0.000 |
| As | 28.02 | −3.504 | 0.000 |
| Sn | 42.91 | −1.694 | 0.000 |
| Cs | 46.86 | −1.766 | 0.000 |

Adding f times each sum gives |F| = 250.5 electrons. The line's strength is |F|² times the number of equivalent reflections, 4, times the Lorentz and polarisation factor (1 + cos²2θ)/(sin²θ·cos θ) = 31.6. Neutrons have the same form without the factor 1 + cos²2θ.

#### Lines

From 2θ = 3.1° to 70°, 111 distinct reflections reach 1% of the strongest for X-rays or for neutrons. Reflections that overlap are listed apart.

| h k l | d (Å) | 2θ (°) | Equivalents | X-ray F (electrons) | X-ray strength (strongest = 100) | Neutron F (fm) | Neutron strength (strongest = 100) |
| --- | --- | --- | --- | --- | --- | --- | --- |
| 0 0 1 | 9.7249 | 9.09 | 2 | 15.1 | 1.8 | 2.3 | 1.3 |
| 2 0 0 | 7.3126 | 12.09 | 2 | 20.7 | 1.9 | 5.0 | 3.6 |
| 2 0 −1 | 7.3082 | 12.10 | 2 | 48.1 | 10.3 | 15.0 | 32.4 |
| 2 0 1 | 5.0109 | 17.69 | 2 | 1.5 | 0.0 | 7.3 | 3.6 |
| 2 0 −2 | 5.0067 | 17.70 | 2 | 43.4 | 3.9 | 4.6 | 1.5 |
| 0 0 2 | 4.8624 | 18.23 | 2 | 73.4 | 10.4 | 3.6 | 0.8 |
| 1 1 0 | 3.9025 | 22.77 | 4 | 13.2 | 0.4 | 4.4 | 1.6 |
| 1 1 −1 | 3.7540 | 23.68 | 4 | 53.5 | 6.4 | 2.6 | 0.5 |
| 4 0 0 | 3.6563 | 24.32 | 2 | 149.9 | 23.9 | 22.4 | 18.4 |
| 4 0 −2 | 3.6541 | 24.34 | 2 | 92.4 | 9.1 | 6.1 | 1.3 |
| 1 1 1 | 3.5026 | 25.41 | 4 | 36.1 | 2.5 | 2.5 | 0.4 |
| 2 0 2 | 3.4901 | 25.50 | 2 | 109.1 | 11.5 | 13.0 | 5.7 |
| 2 0 −3 | 3.4877 | 25.52 | 2 | 180.9 | 31.5 | 32.1 | 34.5 |
| 0 0 3 | 3.2416 | 27.49 | 2 | 124.2 | 12.7 | 23.7 | 16.3 |
| 1 1 −2 | 3.2041 | 27.82 | 4 | 65.6 | 6.9 | 7.7 | 3.4 |
| 3 1 −1 | 3.1975 | 27.88 | 4 | 250.5 | 100.0 | 42.1 | 100.0 |
| 3 1 0 | 3.1149 | 28.63 | 4 | 67.0 | 6.8 | 12.7 | 8.6 |
| 4 0 1 | 3.0646 | 29.12 | 2 | 77.1 | 4.3 | 19.2 | 9.6 |
| 4 0 −3 | 3.0620 | 29.14 | 2 | 82.8 | 5.0 | 9.1 | 2.1 |
| 3 1 −2 | 2.9656 | 30.11 | 4 | 18.4 | 0.5 | 7.6 | 2.8 |
| 1 1 2 | 2.9049 | 30.75 | 4 | 112.3 | 16.3 | 20.1 | 18.9 |
| 3 1 1 | 2.7792 | 32.18 | 4 | 107.4 | 13.5 | 13.5 | 7.8 |
| 1 1 −3 | 2.6261 | 34.11 | 4 | 118.4 | 14.5 | 19.4 | 14.6 |
| 2 0 3 | 2.6215 | 34.18 | 2 | 182.6 | 17.1 | 31.6 | 19.3 |
| 2 0 −4 | 2.6200 | 34.20 | 2 | 85.2 | 3.7 | 13.6 | 3.6 |
| 6 0 −1 | 2.6062 | 34.38 | 2 | 65.0 | 2.1 | 12.7 | 3.1 |
| 6 0 −2 | 2.6056 | 34.39 | 2 | 143.7 | 10.5 | 22.5 | 9.6 |
| 3 1 −3 | 2.5756 | 34.80 | 4 | 12.9 | 0.2 | 5.4 | 1.1 |
| 4 0 2 | 2.5055 | 35.81 | 2 | 20.1 | 0.2 | 7.6 | 1.0 |
| 4 0 −4 | 2.5033 | 35.84 | 2 | 73.9 | 2.5 | 8.2 | 1.2 |
| 5 1 −1 | 2.4841 | 36.13 | 4 | 16.8 | 0.3 | 5.8 | 1.2 |
| 5 1 −2 | 2.4441 | 36.74 | 4 | 12.7 | 0.1 | 7.2 | 1.7 |
| 6 0 0 | 2.4375 | 36.84 | 2 | 85.6 | 3.2 | 6.4 | 0.7 |
| 0 0 4 | 2.4312 | 36.94 | 2 | 42.8 | 0.8 | 15.7 | 4.1 |
| 1 1 3 | 2.3793 | 37.78 | 4 | 42.6 | 1.5 | 6.0 | 1.2 |
| 3 1 2 | 2.3768 | 37.82 | 4 | 114.5 | 10.8 | 18.2 | 10.6 |
| 5 1 0 | 2.3711 | 37.91 | 4 | 62.9 | 3.2 | 23.4 | 17.5 |
| 5 1 −3 | 2.2710 | 39.66 | 4 | 111.8 | 9.3 | 18.1 | 9.6 |
| 3 1 −4 | 2.1877 | 41.23 | 4 | 96.4 | 6.3 | 29.4 | 23.6 |
| 6 0 1 | 2.1794 | 41.40 | 2 | 111.8 | 4.2 | 19.2 | 5.0 |
| 1 1 −4 | 2.1630 | 41.72 | 4 | 95.8 | 6.1 | 10.7 | 3.1 |
| 5 1 1 | 2.1576 | 41.83 | 4 | 65.0 | 2.8 | 7.5 | 1.5 |
| 2 0 4 | 2.0848 | 43.37 | 2 | 122.4 | 4.5 | 31.3 | 12.3 |
| 2 0 −5 | 2.0838 | 43.39 | 2 | 130.5 | 5.2 | 20.3 | 5.2 |
| 4 0 3 | 2.0705 | 43.68 | 2 | 3.4 | 0.0 | 11.6 | 1.7 |
| 5 1 −4 | 2.0347 | 44.49 | 4 | 168.9 | 16.4 | 35.3 | 29.8 |
| 0 2 0 | 2.0247 | 44.72 | 2 | 253.4 | 18.2 | 52.9 | 33.2 |
| 3 1 3 | 2.0174 | 44.89 | 4 | 26.2 | 0.4 | 12.4 | 3.6 |
| 1 1 4 | 1.9766 | 45.87 | 4 | 71.2 | 2.7 | 5.7 | 0.7 |
| 2 2 −1 | 1.9512 | 46.51 | 4 | 36.0 | 0.7 | 14.5 | 4.7 |
| 7 1 −1 | 1.9473 | 46.60 | 4 | 200.2 | 20.7 | 41.9 | 38.8 |
| 8 0 −1 | 1.9332 | 46.96 | 2 | 64.3 | 1.0 | 19.5 | 4.2 |
| 5 1 2 | 1.9142 | 47.46 | 4 | 165.7 | 13.6 | 32.5 | 22.6 |
| 6 0 −5 | 1.9091 | 47.59 | 2 | 26.6 | 0.2 | 15.9 | 2.7 |
| 7 1 −3 | 1.9088 | 47.60 | 4 | 53.7 | 1.4 | 0.7 | 0.0 |
| 2 2 1 | 1.8772 | 48.45 | 4 | 1.3 | 0.0 | 7.2 | 1.1 |
| 0 2 2 | 1.8691 | 48.68 | 4 | 51.9 | 1.3 | 2.9 | 0.2 |
| 7 1 0 | 1.8567 | 49.02 | 4 | 16.7 | 0.1 | 11.1 | 2.5 |
| 8 0 0 | 1.8282 | 49.84 | 2 | 42.3 | 0.4 | 10.6 | 1.1 |
| 8 0 −4 | 1.8270 | 49.87 | 2 | 159.8 | 5.7 | 33.7 | 11.2 |
| 1 1 −5 | 1.8148 | 50.23 | 4 | 85.3 | 3.2 | 21.1 | 8.7 |
| 5 1 −5 | 1.7951 | 50.82 | 4 | 111.3 | 5.3 | 26.1 | 13.0 |
| 7 1 −4 | 1.7916 | 50.93 | 4 | 86.5 | 3.2 | 16.3 | 5.1 |
| 4 2 0 | 1.7712 | 51.56 | 4 | 112.2 | 5.2 | 20.9 | 8.1 |
| 4 2 −2 | 1.7710 | 51.57 | 4 | 67.5 | 1.9 | 5.4 | 0.5 |
| 2 2 2 | 1.7513 | 52.19 | 4 | 82.1 | 2.7 | 12.0 | 2.6 |
| 2 2 −3 | 1.7510 | 52.20 | 4 | 135.7 | 7.3 | 29.9 | 16.4 |
| 4 0 4 | 1.7450 | 52.39 | 2 | 41.9 | 0.3 | 12.2 | 1.3 |
| 2 0 −6 | 1.7250 | 53.04 | 2 | 81.5 | 1.3 | 20.1 | 3.6 |
| 0 2 3 | 1.7172 | 53.30 | 4 | 96.3 | 3.5 | 22.4 | 8.9 |
| 4 2 1 | 1.6893 | 54.26 | 4 | 58.5 | 1.3 | 17.9 | 5.5 |
| 4 2 −3 | 1.6888 | 54.27 | 4 | 63.4 | 1.5 | 8.4 | 1.2 |
| 8 0 1 | 1.6855 | 54.39 | 2 | 121.7 | 2.7 | 23.5 | 4.7 |
| 5 1 3 | 1.6851 | 54.40 | 4 | 87.5 | 2.8 | 21.1 | 7.6 |
| 8 0 −5 | 1.6842 | 54.43 | 2 | 110.8 | 2.2 | 18.8 | 3.0 |
| 1 1 5 | 1.6751 | 54.76 | 4 | 77.6 | 2.2 | 22.3 | 8.4 |
| 3 1 −6 | 1.6038 | 57.41 | 4 | 89.1 | 2.6 | 14.6 | 3.4 |
| 2 2 3 | 1.6024 | 57.47 | 4 | 142.1 | 6.5 | 29.6 | 13.7 |
| 2 2 −4 | 1.6021 | 57.48 | 4 | 67.4 | 1.5 | 12.8 | 2.6 |
| 6 2 −1 | 1.5989 | 57.60 | 4 | 49.6 | 0.8 | 11.7 | 2.1 |
| 6 2 −2 | 1.5987 | 57.61 | 4 | 112.0 | 4.0 | 20.9 | 6.8 |
| 9 1 −3 | 1.5964 | 57.70 | 4 | 47.7 | 0.7 | 11.5 | 2.1 |
| 5 1 −6 | 1.5806 | 58.33 | 4 | 103.0 | 3.3 | 15.0 | 3.5 |
| 10 0 −2 | 1.5727 | 58.65 | 2 | 183.8 | 5.2 | 39.4 | 11.8 |
| 7 1 2 | 1.5690 | 58.81 | 4 | 37.8 | 0.4 | 12.3 | 2.3 |
| 6 2 0 | 1.5575 | 59.28 | 4 | 65.9 | 1.3 | 5.7 | 0.5 |
| 0 2 4 | 1.5558 | 59.35 | 4 | 35.8 | 0.4 | 15.0 | 3.4 |
| 9 1 −4 | 1.5450 | 59.81 | 4 | 66.4 | 1.3 | 15.7 | 3.6 |
| 8 0 2 | 1.5323 | 60.36 | 2 | 57.9 | 0.5 | 12.8 | 1.2 |
| 8 0 −6 | 1.5310 | 60.42 | 2 | 91.6 | 1.2 | 21.6 | 3.4 |
| 5 1 4 | 1.4865 | 62.42 | 4 | 116.5 | 3.6 | 23.4 | 7.6 |
| 6 2 1 | 1.4833 | 62.57 | 4 | 88.7 | 2.1 | 17.9 | 4.4 |
| 2 0 6 | 1.4702 | 63.20 | 2 | 64.6 | 0.5 | 18.6 | 2.4 |
| 6 0 −7 | 1.4667 | 63.36 | 2 | 119.3 | 1.8 | 24.2 | 4.0 |
| 10 0 0 | 1.4625 | 63.56 | 2 | 75.3 | 0.7 | 17.1 | 2.0 |
| 10 0 −5 | 1.4616 | 63.61 | 2 | 95.7 | 1.2 | 28.5 | 5.5 |
| 2 2 4 | 1.4524 | 64.06 | 4 | 98.7 | 2.5 | 29.4 | 11.5 |
| 2 2 −5 | 1.4521 | 64.07 | 4 | 103.1 | 2.7 | 18.8 | 4.7 |
| 4 2 3 | 1.4476 | 64.30 | 4 | 4.5 | 0.0 | 11.3 | 1.7 |
| 1 1 6 | 1.4464 | 64.36 | 4 | 92.9 | 2.2 | 17.1 | 3.9 |
| 7 1 3 | 1.4199 | 65.71 | 4 | 20.3 | 0.1 | 9.2 | 1.1 |
| 5 1 −7 | 1.3984 | 66.85 | 4 | 80.3 | 1.5 | 24.1 | 7.3 |
| 8 2 −1 | 1.3982 | 66.86 | 4 | 54.0 | 0.7 | 18.7 | 4.4 |
| 0 0 7 | 1.3893 | 67.35 | 2 | 132.7 | 2.0 | 31.2 | 6.1 |
| 6 2 −5 | 1.3890 | 67.36 | 4 | 23.5 | 0.1 | 15.3 | 2.9 |
| 8 0 3 | 1.3854 | 67.56 | 2 | 109.3 | 1.3 | 20.9 | 2.7 |
| 10 0 1 | 1.3725 | 68.28 | 2 | 60.7 | 0.4 | 12.9 | 1.0 |
| 8 2 0 | 1.3569 | 69.18 | 4 | 34.6 | 0.3 | 9.9 | 1.2 |
| 8 2 −4 | 1.3564 | 69.21 | 4 | 130.0 | 3.6 | 31.5 | 11.9 |
| 1 1 −7 | 1.3523 | 69.45 | 4 | 35.1 | 0.3 | 15.4 | 2.8 |
| 11 1 −2 | 1.3448 | 69.89 | 4 | 42.7 | 0.4 | 11.3 | 1.5 |

### Limits

As a test, six supercells were drawn from the harmonic phonons' own distribution of displacements, with zero-point motion. This is the rms force that the harmonic constants miss in them, as a share of the whole, at the first of 100, 300 and 600 K where it passes 40%. A large share need not shift an element's mean frequency much.

| T (K) | All atoms of S168 | Al | As | Sn | Cs |
| --- | --- | --- | --- | --- | --- |
| 600 | 34% | 32% | 34% | 33% | 43% |

Texture, absorption, anomalous scattering and diffuse scattering are left out. With the force constants interpolated between the supercell's own wave vectors, S168 has imaginary modes down to 0.18i THz, which are left out of any sum that meets them. At q = (11/35, 1/35, −1/5) in the conventional cell's reciprocal axes, interpolation gives 0.11i THz, and a supercell that holds that wave vector gives 0.42 THz. So that mode is an artefact of the interpolation. For Cs in S168 43% of the rms force isn't harmonic at 600 K, so that element's motion is rough from there. No separate long-range electric term is added to the phonons, so the splitting of longitudinal from transverse optical modes is missing at Γ and rough near it.

## Local structure and the atoms' vibrations of polymorph S168

The phonons here are calculated in the learned interatomic potential that was used for the structure search.

Total scattering and X-ray absorption fine structure see distances between atoms, blurred by vibration. Neighbours tend to move together, so the blur is less than their separate motions would give. For two atoms joined by the unit vector d, the mean square relative displacement is σ² = d·U₁·d + d·U₂·d − 2⟨(d·u₁)(d·u₂)⟩, where U is an atom's own mean square displacement and the last term is summed over all the phonons with their phases.

### Polymorph S168

The phonons are the learned potential's, from a supercell of 190 atoms and a mesh of 20×10×8 wave vectors. Distances are those of its static structure, with no thermal expansion.

#### Near contacts

Each row is a set of contacts that symmetry makes equal, in the first shell of its two elements. Two elements are listed if their shortest distance is within 1.25 times the larger of their nearest-neighbour distances. A shell ends at the widest gap in their distances that begins within 1.35 times the shortest. σ² is in Å². The last column is the share of the two atoms' separate motion at 300 K that their moving together removes.

| Pair | Length (Å) | In the primitive cell | σ² at 20 K | σ² at 100 K | σ² at 200 K | σ² at 300 K | σ² at 450 K | σ² at 600 K | Correlation |
| --- | --- | --- | --- | --- | --- | --- | --- | --- | --- |
| Al–Al | 2.990 | 2 | 0.0044 | 0.0051 | 0.0070 | 0.0095 | 0.0134 | 0.0175 | 58% |
| Al–Al | 3.994 | 2 | 0.0052 | 0.0069 | 0.0104 | 0.0145 | 0.0210 | 0.0276 | 34% |
| Al–As | 2.486 | 2 | 0.0028 | 0.0030 | 0.0039 | 0.0051 | 0.0071 | 0.0092 | 82% |
| Al–As | 2.516 | 2 | 0.0031 | 0.0034 | 0.0045 | 0.0060 | 0.0085 | 0.0110 | 78% |
| Al–As | 2.520 | 4 | 0.0031 | 0.0034 | 0.0045 | 0.0061 | 0.0085 | 0.0111 | 76% |
| Al–Sn | 3.292 | 4 | 0.0037 | 0.0053 | 0.0084 | 0.0119 | 0.0173 | 0.0229 | 55% |
| Cs–Al | 4.216 | 4 | 0.0054 | 0.0105 | 0.0188 | 0.0275 | 0.0408 | 0.0542 | 27% |
| Cs–Al | 4.421 | 2 | 0.0060 | 0.0132 | 0.0242 | 0.0356 | 0.0530 | 0.0704 | 19% |
| Cs–Al | 4.464 | 2 | 0.0056 | 0.0114 | 0.0207 | 0.0304 | 0.0450 | 0.0598 | 23% |
| Sn–As | 2.662 | 4 | 0.0019 | 0.0022 | 0.0032 | 0.0045 | 0.0065 | 0.0085 | 85% |
| Sn–As | 3.000 | 2 | 0.0037 | 0.0070 | 0.0128 | 0.0188 | 0.0280 | 0.0373 | 39% |
| Cs–As | 3.670 | 4 | 0.0042 | 0.0093 | 0.0174 | 0.0257 | 0.0384 | 0.0510 | 39% |
| Cs–As | 3.730 | 4 | 0.0042 | 0.0093 | 0.0174 | 0.0257 | 0.0383 | 0.0510 | 31% |
| Cs–As | 3.842 | 2 | 0.0051 | 0.0127 | 0.0243 | 0.0361 | 0.0539 | 0.0718 | 23% |
| Cs–As | 3.920 | 4 | 0.0048 | 0.0120 | 0.0229 | 0.0340 | 0.0507 | 0.0675 | 18% |
| Sn–Sn | 2.956 | 1 | 0.0023 | 0.0036 | 0.0062 | 0.0091 | 0.0134 | 0.0178 | 72% |
| Cs–Sn | 3.913 | 4 | 0.0037 | 0.0084 | 0.0159 | 0.0236 | 0.0353 | 0.0470 | 38% |
| Cs–Sn | 4.748 | 2 | 0.0044 | 0.0117 | 0.0225 | 0.0334 | 0.0500 | 0.0665 | 23% |
| Cs–Sn | 4.755 | 4 | 0.0047 | 0.0122 | 0.0235 | 0.0349 | 0.0522 | 0.0695 | 20% |
| Cs–Cs | 3.994 | 2 | 0.0041 | 0.0098 | 0.0187 | 0.0278 | 0.0415 | 0.0552 | 31% |
| Cs–Cs | 4.763 | 1 | 0.0062 | 0.0185 | 0.0360 | 0.0538 | 0.0805 | 0.1073 | 24% |

Where a shell is narrow, a measurement sees its thermal σ² and the static variance of its lengths added together. By kind, and split at any gap of over 0.2 Å, these are:

| Pair | Contacts in the primitive cell | Mean length (Å) | Static variance (Å²) | Thermal σ² at 20 K (Å²) | At 300 K | Range of lengths (Å) | Range of σ² at 300 K |
| --- | --- | --- | --- | --- | --- | --- | --- |
| Al–Al from 2.99 Å | 2 | 2.990 | 0.0000 | 0.0044 | 0.0095 | 2.990 to 2.990 | 0.0095 to 0.0095 |
| Al–Al from 3.99 Å | 2 | 3.994 | 0.0000 | 0.0052 | 0.0145 | 3.994 to 3.994 | 0.0145 to 0.0145 |
| Al–As | 8 | 2.511 | 0.0002 | 0.0030 | 0.0058 | 2.486 to 2.520 | 0.0051 to 0.0061 |
| Al–Sn | 4 | 3.292 | 0.0000 | 0.0037 | 0.0119 | 3.292 to 3.292 | 0.0119 to 0.0119 |
| Cs–Al from 4.22 Å | 4 | 4.216 | 0.0000 | 0.0054 | 0.0275 | 4.216 to 4.216 | 0.0275 to 0.0275 |
| Cs–Al from 4.42 Å | 4 | 4.443 | 0.0005 | 0.0058 | 0.0330 | 4.421 to 4.464 | 0.0304 to 0.0356 |
| Sn–As from 2.66 Å | 4 | 2.662 | 0.0000 | 0.0019 | 0.0045 | 2.662 to 2.662 | 0.0045 to 0.0045 |
| Sn–As from 3.00 Å | 2 | 3.000 | 0.0000 | 0.0037 | 0.0188 | 3.000 to 3.000 | 0.0188 to 0.0188 |
| Cs–As | 14 | 3.783 | 0.0103 | 0.0045 | 0.0296 | 3.670 to 3.920 | 0.0257 to 0.0361 |
| Sn–Sn | 1 | 2.956 | 0.0000 | 0.0023 | 0.0091 | 2.956 to 2.956 | 0.0091 to 0.0091 |
| Cs–Sn from 3.91 Å | 4 | 3.913 | 0.0000 | 0.0037 | 0.0236 | 3.913 to 3.913 | 0.0236 to 0.0236 |
| Cs–Sn from 4.75 Å | 6 | 4.753 | 0.0000 | 0.0046 | 0.0344 | 4.748 to 4.755 | 0.0334 to 0.0349 |
| Cs–Cs from 3.99 Å | 2 | 3.994 | 0.0000 | 0.0041 | 0.0278 | 3.994 to 3.994 | 0.0278 to 0.0278 |
| Cs–Cs from 4.76 Å | 1 | 4.763 | 0.0000 | 0.0062 | 0.0538 | 4.763 to 4.763 | 0.0538 to 0.0538 |

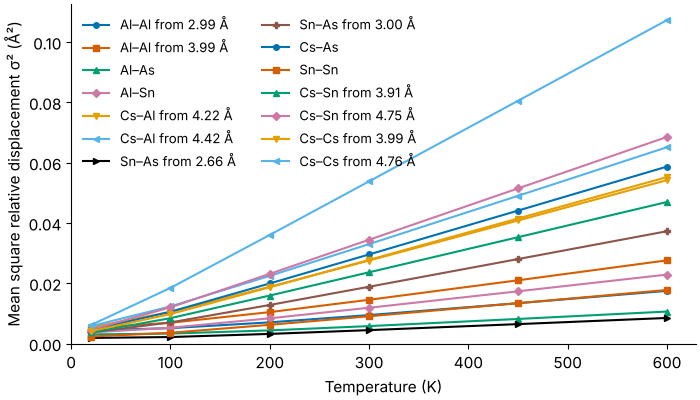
The mean σ² of each kind of near contact in S168. A stiff bond has a small value that rises slowly.

#### Pair distribution

Every pair within 13.5 Å adds a Gaussian of variance σ² at its distance. With ρᵢⱼ(r) the pairs of two elements per Å and per atom, each counted from both of its atoms, ρ the atoms per Å³ and w an element's weight, G(r) = Σ wᵢ·wⱼ·ρᵢⱼ(r)/(⟨w⟩²·r) − 4πr·ρ. Here ρ = 1/29.747. For X-rays w is taken as the atomic number, and for neutrons it is the natural element's scattering length in pymatgen's table. At 300 K, in 1/Å²:

| r (Å) | X-rays | neutrons |
| --- | --- | --- |
| 1.20 | −0.51 | −0.51 |
| 1.30 | −0.55 | −0.55 |
| 1.40 | −0.59 | −0.59 |
| 1.50 | −0.63 | −0.63 |
| 1.60 | −0.68 | −0.68 |
| 1.70 | −0.72 | −0.72 |
| 1.80 | −0.76 | −0.76 |
| 1.90 | −0.80 | −0.80 |
| 2.00 | −0.84 | −0.84 |
| 2.10 | −0.89 | −0.89 |
| 2.20 | −0.93 | −0.93 |
| 2.30 | −0.94 | −0.91 |
| 2.40 | −0.61 | −0.12 |
| 2.50 | 0.10 | 1.40 |
| 2.60 | 0.87 | 1.58 |
| 2.70 | 0.81 | 0.97 |
| 2.80 | −0.60 | −0.61 |
| 2.90 | −0.35 | −0.39 |
| 3.00 | −0.25 | −0.24 |
| 3.10 | −0.67 | −0.60 |
| 3.20 | −0.85 | −0.71 |
| 3.30 | −0.84 | −0.68 |
| 3.40 | −0.85 | −0.81 |
| 3.50 | −0.55 | −0.68 |
| 3.60 | 0.17 | −0.16 |
| 3.70 | 1.04 | 0.45 |
| 3.80 | 1.85 | 1.04 |
| 3.90 | 2.46 | 1.71 |
| 4.00 | 2.55 | 2.31 |
| 4.10 | 1.79 | 2.12 |
| 4.20 | 0.55 | 1.01 |
| 4.30 | −0.28 | 0.01 |
| 4.40 | −0.34 | −0.18 |
| 4.50 | −0.11 | −0.03 |
| 4.60 | 0.07 | 0.07 |
| 4.70 | 0.19 | 0.11 |
| 4.80 | 0.25 | 0.06 |
| 4.90 | 0.22 | 0.00 |
| 5.00 | −0.06 | −0.23 |
| 5.10 | −0.60 | −0.73 |
| 5.20 | −0.96 | −1.05 |
| 5.30 | −0.94 | −0.98 |
| 5.40 | −0.91 | −0.91 |
| 5.50 | −1.09 | −1.07 |
| 5.60 | −1.21 | −1.15 |
| 5.70 | −1.13 | −0.98 |
| 5.80 | −0.92 | −0.74 |
| 5.90 | −0.66 | −0.55 |
| 6.00 | −0.29 | −0.34 |
| 6.10 | 0.22 | 0.03 |
| 6.20 | 0.63 | 0.41 |
| 6.30 | 0.63 | 0.49 |
| 6.40 | 0.35 | 0.38 |
| 6.50 | 0.19 | 0.33 |
| 6.60 | 0.23 | 0.30 |
| 6.70 | 0.39 | 0.27 |
| 6.80 | 0.59 | 0.34 |
| 6.90 | 0.71 | 0.56 |
| 7.00 | 0.63 | 0.67 |
| 7.10 | 0.40 | 0.54 |
| 7.20 | 0.21 | 0.28 |
| 7.30 | 0.03 | 0.04 |
| 7.40 | −0.23 | −0.15 |
| 7.50 | −0.50 | −0.24 |
| 7.60 | −0.60 | −0.23 |
| 7.70 | −0.36 | −0.06 |
| 7.80 | 0.27 | 0.34 |
| 7.90 | 1.00 | 0.81 |
| 8.00 | 1.40 | 0.98 |

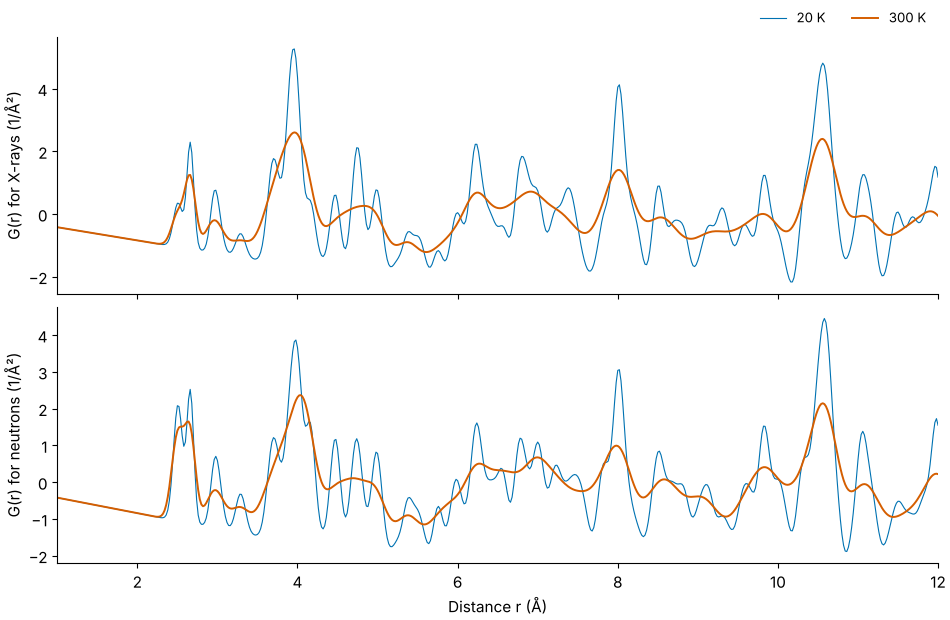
The reduced pair distribution function of S168 at 20 and 300 K, weighted for X-rays and for neutrons. The peaks' widths come from harmonic vibration alone, with no instrument's blur.

#### Kinetic energies and isotopes

An atom's kinetic energy K is half of its share of every mode's energy, and its mean force constant is its mass times its mean square angular frequency. K exceeds the classical 3kT/2 by an amount that, when hot, goes as the force constant over the mass, so among one element's sites the stiffest draws the heavy isotopes most. Modes too soft to count elsewhere are given their classical energy here. For a nominal isotope one unit heavier than the element's mean mass m, whether or not it has one, ln β = (K/kT − 3/2)/(m + 1), to first order in the mass. For the first site below at 300 K that is (44.783/25.852 − 1.5)/(26.98 + 1) = 8.30×10⁻³. Between two phases at equilibrium the difference of their 1000 ln β is the vibrational part of the fractionation, per thousand. In the heaviest elements the nucleus's size matters more.

| Element | Atoms | Nearest neighbour (Å) | K at 20 K (meV) | K at 300 K | K at 600 K | Force constant (N/m) | 1000 ln β at 300 K | At 600 K |
| --- | --- | --- | --- | --- | --- | --- | --- | --- |
| Al | 2 | 2.486 | 25.741 | 44.783 | 80.643 | 133 | 8.30 | 2.13 |
| As | 2 | 2.486 | 13.739 | 40.731 | 78.546 | 118 | 1.00 | 0.25 |
| As | 2 | 2.516 | 13.470 | 40.636 | 78.498 | 112 | 0.95 | 0.24 |
| Sn | 2 | 2.662 | 10.089 | 39.912 | 78.128 | 108 | 0.37 | 0.09 |
| Cs | 2 | 3.670 | 5.301 | 39.016 | 77.675 | 25 | 0.07 | 0.02 |

### Limits

As a test, six supercells were drawn from the harmonic phonons' own distribution of displacements, with zero-point motion. This is the rms force that the harmonic constants miss in them, as a share of the whole, at the first of 100, 300 and 600 K where it passes 40%. A large share need not shift an element's mean frequency much.

| T (K) | All atoms of S168 | Al | As | Sn | Cs |
| --- | --- | --- | --- | --- | --- |
| 600 | 34% | 32% | 34% | 33% | 43% |

The motion is harmonic, so the peaks are symmetric. These values have no error bar of their own. With the force constants interpolated between the supercell's own wave vectors, S168 has imaginary modes down to 0.18i THz, which are left out of any sum that meets them. At q = (11/35, 1/35, −1/5) in the conventional cell's reciprocal axes, interpolation gives 0.11i THz, and a supercell that holds that wave vector gives 0.42 THz. So that mode is an artefact of the interpolation. For Cs in S168 43% of the rms force isn't harmonic at 600 K, so that element's motion is rough from there. No separate long-range electric term is added to the phonons, so the splitting of longitudinal from transverse optical modes is missing at Γ and rough near it.

## Optical properties of CsAlSnAs2 in polymorph S168

It is one ordered structure, in space group C2/m.

#### Set-up

The cell has 10 atoms, and these vectors in Å, which fix the axes x, y and z and all fractional coordinates: a₁ = (0.0000, -4.0325, 0.0000); a₂ = (-7.8177, 2.0162, 0.0218); a₃ = (3.8288, 0.0000, -9.6652). The ground state is that of r²SCAN+rVV10 in VASP, at 600 eV on a 6×3×3 mesh, with 112 valence electrons.

```
       N       E                     dE             d eps       ncg     rms          rms(c)
DAV:   1    -0.177097859250E+03   -0.17710E+03   -0.35044E+00  5128   0.171E+01    0.351E+00
DAV:   2    -0.177072777639E+03    0.25082E-01   -0.20683E-01  6008   0.479E+00    0.214E+00
DAV:   3    -0.177074832387E+03   -0.20547E-02   -0.50844E-02  5872   0.145E+00    0.136E+00
DAV:   4    -0.177078252543E+03   -0.34202E-02   -0.11776E-02  5744   0.697E-01    0.340E-01
DAV:   5    -0.177078210103E+03    0.42440E-04   -0.11488E-03  5868   0.390E-01    0.128E-01
DAV:   6    -0.177078131224E+03    0.78879E-04   -0.28183E-04  6000   0.137E-01    0.402E-02
DAV:   7    -0.177078150292E+03   -0.19068E-04   -0.41454E-05  4592   0.791E-02    0.164E-02
DAV:   8    -0.177078127150E+03    0.23141E-04   -0.13590E-05  3648   0.247E-02    0.952E-03
DAV:   9    -0.177078135773E+03   -0.86227E-05   -0.18959E-06  2272   0.259E-02    0.627E-03
DAV:  10    -0.177078127173E+03    0.86001E-05   -0.66696E-07  2232   0.209E-02    0.158E-03
DAV:  11    -0.177078129359E+03   -0.21861E-05   -0.45028E-07  2100   0.181E-02
   1 F= -.17707813E+03 E0= -.17707813E+03  d E =-.175616E-18
```

Its density was then held while many empty bands were found on other meshes. ε₂ is the sum of the squared dipoles of all the vertical transitions at each energy, integrated by tetrahedra, and ε₁ follows from it by the Kramers–Kronig relation. This treats electrons and holes as independent, so it has no excitons, no local fields and no transitions that need a phonon. These are the optical run's main settings.

```
ENCUT = 600
NBANDS = 155
ISMEAR = -5
SIGMA = 0.03
METAGGA = R2SCAN
LUSE_VDW = True
BPARAM = 11.95
CPARAM = 0.0093
ICHARG = 11
LOPTICS = True
OMEGAMAX = 120
NEDOS = 12001
CSHIFT = 1e-06
```

#### Convergence

On the 8×4×3 mesh VASP's real part begins with the static tensor:

```
  frequency dependent      REAL DIELECTRIC FUNCTION (independent particle, no local field effects) density-density
     E(ev)        X           Y           Z          XY          YZ          ZX
    0.000000    8.390142    9.325188   15.940570   -0.000000   -0.000000    3.002420
```

On the 10×6×4 mesh VASP's real part begins with the static tensor:

```
  frequency dependent      REAL DIELECTRIC FUNCTION (independent particle, no local field effects) density-density
     E(ev)        X           Y           Z          XY          YZ          ZX
    0.000000    8.390092    9.254763   16.038777   -0.000000   -0.000000    3.034978
```

| Mesh | Distinct points | Bands | Complete to (eV) | Least direct gap (eV) | ε₁(0) along x | Along y | Along z | Mean |
| --- | --- | --- | --- | --- | --- | --- | --- | --- |
| 8×4×3 | 41 | 160 | 22.59 | 1.043 | 8.390 | 9.325 | 15.941 | 11.219 |
| 10×6×4 | 117 | 160 | 22.62 | 1.038 | 8.390 | 9.255 | 16.039 | 11.228 |

A run is complete up to its top band's lowest level, measured from the valence top. VASP rounds the number of bands up to suit its processors, so two meshes can have unlike numbers. The finer mesh is the one used from here on. As a check, the static limit was also summed directly from the dipoles at the mesh's points, as ε = 1 + (8π e²/V) Σ w r²/ΔE, where r² is the squared dipole as a mean over x, y and z, with e² = 14.400 eV Å, V = 304.36 Å³ and w each point's weight with its spins. That gives 11.513, against 11.228 from VASP. Up to 20 eV, where both runs are complete, this sum is 11.584 on the coarser mesh and 11.462 on the finer. The table shows how this sum and the oscillator strengths build up with the transitions' energy.

| Up to (eV) | ε₁(0) so far | Electrons' worth of strength |
| --- | --- | --- |
| 2 | 3.769 | 1.32 |
| 3 | 5.528 | 3.51 |
| 4 | 7.236 | 8.25 |
| 5 | 8.950 | 15.93 |
| 6 | 10.204 | 24.08 |
| 7 | 10.690 | 28.49 |
| 8 | 10.893 | 30.98 |
| 9 | 11.006 | 32.76 |
| 10 | 11.070 | 34.03 |
| 12 | 11.165 | 36.61 |
| 14 | 11.282 | 40.91 |
| 16 | 11.376 | 45.60 |
| 18 | 11.442 | 49.68 |
| 20 | 11.462 | 51.28 |
| 22 | 11.475 | 52.51 |
| 24 | 11.483 | 53.54 |
| 26 | 11.490 | 54.42 |
| 28 | 11.494 | 55.12 |
| 30 | 11.497 | 55.70 |
| all | 11.513 | 61.14 |

A complete set of bands would give about the cell's 112 electrons, so 51 are missing, all in transitions above 22.62 eV. One electron's strength at the energy ΔE adds (4π e² ħ²/mV)/ΔE² = 4.53 eV²/ΔE² to the static permittivity. So the permittivity here is too low, by at most 51 × 4.53/22.62² = 0.45, and by less as far as those transitions lie higher.

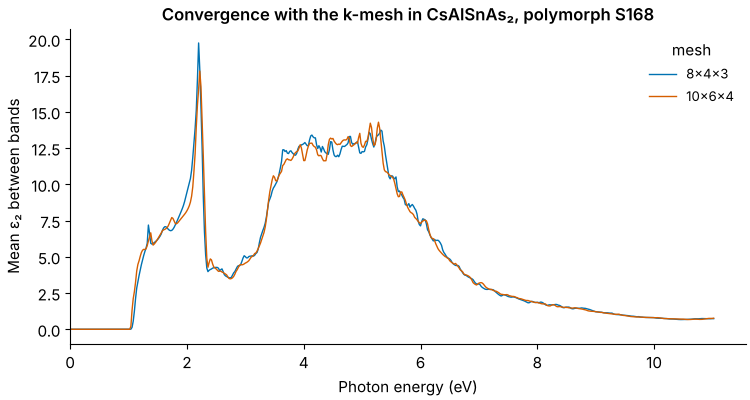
The mean ε₂ of transitions between bands on each k-mesh, as calculated, with no shift and no further smoothing.

#### The gap

The band edges were sought on the finer mesh and in a further run at the held density, at Γ and at the band edges' own points. These are VASP's levels in eV round the gap, where the edges and the least direct gap lie.

```
 k-point    15 :      -0.2000    0.1667    0.0000
  band No.  band energies     occupation
     55       2.4654      2.00000
     56       2.8364      2.00000
     57       5.0630      0.00000
     58       5.6639      0.00000
 k-point     3 :       0.0000    0.5000    0.0000
  band No.  band energies     occupation
     55       2.5767      2.00000
     56       2.5828      2.00000
     57       3.6685      0.00000
     58       4.3882      0.00000
 k-point     1 :       0.0000    0.3333    0.2500
  band No.  band energies     occupation
     55       2.5756      2.00000
     56       2.7257      2.00000
     57       3.7638      0.00000
     58       4.4900      0.00000
```

So r²SCAN+rVV10 has the valence top at (-0.2, 0.167, 0) and the conduction bottom at (0, 0.5, 0), and its gap is 3.6685 − 2.8364 = 0.832 eV. The least direct gap is 1.038 eV, at (0, 0.333, 0.25).

A semilocal functional tends to make gaps too narrow, so the levels were calculated again in the hybrid HSE06. A gap needs fewer k-points than a spectrum does. It was run at 500 eV on a 5×3×2 mesh, with the band edges' own points added at no weight where the mesh lacks them. r²SCAN was run first with the same settings and no rVV10, to give the starting orbitals and a gap to compare with.

```
 k-point    17 :      -0.1667    0.0000    0.3333
  band No.  band energies     occupation
     55       2.3145      2.00000
     56       2.8595      2.00000
     57       4.5978      0.00000
     58       5.6727      0.00000
 k-point    18 :       0.0000    0.5000    0.0000
  band No.  band energies     occupation
     55       2.6057      2.00000
     56       2.6067      2.00000
     57       3.7039      0.00000
     58       4.4433      0.00000
 k-point     4 :       0.0000    0.3333    0.0000
  band No.  band energies     occupation
     55       2.5976      2.00000
     56       2.7944      2.00000
     57       3.8469      0.00000
     58       4.4307      0.00000
```

Its gap is 3.7039 − 2.8595 = 0.844 eV, and its least direct gap among these few points 1.052 eV. The hybrid then took these settings and cycles.

```
ENCUT = 500
NBANDS = 68
GGA = PE
LHFCALC = True
HFSCREEN = 0.20787
PRECFOCK = Fast
```

```
       N       E                     dE             d eps       ncg     rms          rms(c)
DAV:   1    -0.500282067329E+02   -0.50028E+02   -0.69344E+00  3636   0.171E+01    0.172E+01
DAV:   2    -0.500637017935E+02   -0.35495E-01   -0.26054E-01  4724   0.496E+00    0.160E+01
DAV:   3    -0.500552406074E+02    0.84612E-02   -0.16028E-02  4084   0.973E-01    0.130E+01
DAV:   4    -0.500501771708E+02    0.50634E-02   -0.41071E-03  3000   0.448E-01    0.998E+00
DAV:   5    -0.500476211603E+02    0.25560E-02   -0.15496E-03  2504   0.411E-01    0.755E+00
DAV:   6    -0.500462356447E+02    0.13855E-02   -0.59804E-04  1672   0.481E-01    0.569E+00
DAV:   7    -0.500454552449E+02    0.78040E-03   -0.60666E-04  1592   0.561E-01    0.438E+00
DAV:   8    -0.500450525470E+02    0.40270E-03   -0.72818E-04  1796   0.567E-01    0.332E+00
DAV:   9    -0.500448498299E+02    0.20272E-03   -0.45223E-04  1528   0.558E-01    0.252E+00
DAV:  10    -0.500447793261E+02    0.70504E-04   -0.67298E-04  1668   0.516E-01
   1 F= -.50044779E+02 E0= -.50044779E+02  d E =-.541145E-28
```

These are its levels at every point that was run.

```
 k-point     1 :       0.0000    0.0000    0.0000
  band No.  band energies     occupation
     55       2.3587      2.00000
     56       2.4668      2.00000
     57       4.7007      0.00000
     58       5.0390      0.00000
 k-point     2 :       0.2000    0.0000    0.0000
  band No.  band energies     occupation
     55       2.2705      2.00000
     56       2.6979      2.00000
     57       5.1509      0.00000
     58       5.7951      0.00000
 k-point     3 :       0.4000    0.0000    0.0000
  band No.  band energies     occupation
     55       1.5642      2.00000
     56       2.4329      2.00000
     57       4.9702      0.00000
     58       5.2930      0.00000
 k-point     4 :       0.0000    0.3333    0.0000
  band No.  band energies     occupation
     55       2.4208      2.00000
     56       2.6212      2.00000
     57       3.8769      0.00000
     58       4.4707      0.00000
 k-point     5 :       0.2000    0.3333    0.0000
  band No.  band energies     occupation
     55       2.1583      2.00000
     56       2.4665      2.00000
     57       4.0514      0.00000
     58       5.9524      0.00000
 k-point     6 :       0.4000    0.3333    0.0000
  band No.  band energies     occupation
     55       1.4259      2.00000
     56       2.1905      2.00000
     57       4.5816      0.00000
     58       5.3006      0.00000
 k-point     7 :      -0.4000    0.3333    0.0000
  band No.  band energies     occupation
     55       1.6067      2.00000
     56       2.4919      2.00000
     57       5.0328      0.00000
     58       5.2173      0.00000
 k-point     8 :      -0.2000    0.3333    0.0000
  band No.  band energies     occupation
     55       2.1990      2.00000
     56       2.6581      2.00000
     57       4.7181      0.00000
     58       5.6203      0.00000
 k-point     9 :       0.0000    0.0000    0.5000
  band No.  band energies     occupation
     55       2.3723      2.00000
     56       2.4244      2.00000
     57       3.7491      0.00000
     58       4.9265      0.00000
 k-point    10 :       0.2000    0.0000    0.5000
  band No.  band energies     occupation
     55       1.9629      2.00000
     56       2.4927      2.00000
     57       4.2896      0.00000
     58       5.4987      0.00000
 k-point    11 :       0.4000    0.0000    0.5000
  band No.  band energies     occupation
     55       1.6908      2.00000
     56       2.3703      2.00000
     57       4.7088      0.00000
     58       4.9758      0.00000
 k-point    12 :       0.0000    0.3333    0.5000
  band No.  band energies     occupation
     55       2.3735      2.00000
     56       2.5656      2.00000
     57       4.4543      0.00000
     58       4.6748      0.00000
 k-point    13 :       0.2000    0.3333    0.5000
  band No.  band energies     occupation
     55       1.9776      2.00000
     56       2.5685      2.00000
     57       5.5094      0.00000
     58       5.9691      0.00000
 k-point    14 :       0.4000    0.3333    0.5000
  band No.  band energies     occupation
     55       1.3859      2.00000
     56       2.5482      2.00000
     57       5.1083      0.00000
     58       5.5035      0.00000
 k-point    15 :      -0.4000    0.3333    0.5000
  band No.  band energies     occupation
     55       1.7411      2.00000
     56       2.3396      2.00000
     57       4.5385      0.00000
     58       5.0044      0.00000
 k-point    16 :      -0.2000    0.3333    0.5000
  band No.  band energies     occupation
     55       1.8878      2.00000
     56       2.6508      2.00000
     57       4.6453      0.00000
     58       5.7277      0.00000
 k-point    17 :      -0.1667    0.0000    0.3333
  band No.  band energies     occupation
     55       2.0974      2.00000
     56       2.6974      2.00000
     57       4.6833      0.00000
     58       5.8017      0.00000
 k-point    18 :       0.0000    0.5000    0.0000
  band No.  band energies     occupation
     55       2.4313      2.00000
     56       2.4360      2.00000
     57       3.7154      0.00000
     58       4.4886      0.00000
```

The valence top lies at (0.2, 0, 0) and the conduction bottom at (0, 0.5, 0), so the gap is 3.7154 − 2.6979 = 1.017 eV. Among these points the least direct gap is 1.256 eV, at (0, 0.333, 0). At the same settings the hybrid thus changes the gap by +0.173 eV. Those settings, with no rVV10, a lower cutoff and fewer points, take the gap from r²SCAN+rVV10's 0.832 to 0.844 eV, which no error bar here covers. Against the gap of the spectrum's own bands, HSE06's lies 1.0175 − 0.8321 = 0.1854 eV higher. Moving all their empty levels up by that puts their least direct gap at 1.038 + 0.185 = 1.22 eV.

For an error bar both were run again on a 4×2×2 mesh. First r²SCAN, then HSE06:

```
 k-point    11 :      -0.1667    0.0000    0.3333
  band No.  band energies     occupation
     55       2.3181      2.00000
     56       2.8633      2.00000
     57       4.6033      0.00000
     58       5.6750      0.00000
 k-point     4 :       0.0000    0.5000    0.0000
  band No.  band energies     occupation
     55       2.6093      2.00000
     56       2.6101      2.00000
     57       3.7073      0.00000
     58       4.4501      0.00000
```

```
 k-point    11 :      -0.1667    0.0000    0.3333
  band No.  band energies     occupation
     55       2.1021      2.00000
     56       2.7056      2.00000
     57       4.6870      0.00000
     58       5.8053      0.00000
 k-point     4 :       0.0000    0.5000    0.0000
  band No.  band energies     occupation
     55       2.4242      2.00000
     56       2.4379      2.00000
     57       3.7262      0.00000
     58       4.4994      0.00000
```

Here the gaps are 3.7073 − 2.8633 = 0.844 eV and 3.7262 − 2.7056 = 1.021 eV, so the hybrid's change is +0.177 eV. HSE06's gaps on the two meshes differ by |1.0175 − 1.0206| = 0.0031 eV.

Heavy atoms' orbitals make up part of the band edges, so r²SCAN was also run with spinors and spin–orbit coupling, self-consistently on a 3×2×2 mesh with the band edges' own points added. These are the edges without the coupling, and then with it, where each level holds one electron.

```
 k-point     9 :      -0.1667    0.0000    0.3333
  band No.  band energies     occupation
     55       2.3324      2.00000
     56       2.8744      2.00000
     57       4.6096      0.00000
     58       5.6779      0.00000
 k-point     3 :       0.0000    0.5000    0.0000
  band No.  band energies     occupation
     55       2.6171      2.00000
     56       2.6213      2.00000
     57       3.7152      0.00000
     58       4.4651      0.00000
```

```
 k-point     9 :      -0.1667    0.0000    0.3333
  band No.  band energies     occupation
    109       2.3320      1.00000
    110       2.3320      1.00000
    111       2.8810      1.00000
    112       2.8810      1.00000
    113       4.6025      0.00000
    114       4.6025      0.00000
    115       5.6631      0.00000
    116       5.6631      0.00000
 k-point     3 :       0.0000    0.5000    0.0000
  band No.  band energies     occupation
    109       2.6293      1.00000
    110       2.6293      1.00000
    111       2.7029      1.00000
    112       2.7029      1.00000
    113       3.7127      0.00000
    114       3.7127      0.00000
    115       4.4654      0.00000
    116       4.4654      0.00000
```

The gap goes from 3.7152 − 2.8744 = 0.841 eV to 3.7127 − 2.8810 = 0.832 eV, a change of -0.009 eV. Added to HSE06's gap, that gives 1.01 eV. The spectrum below leaves the coupling out.

#### Which transitions are allowed

A transition's oscillator strength along an axis is f = ΔE |r|² / (ħ²/2m), with r the dipole between its two states, read from VASP's file WAVEDER. It is added up over degenerate levels, for one spin. ħ²/2m is 3.810 eV Å². Here and below, physical constants are CODATA's. V1 is the highest filled band and C1 the lowest empty one. Here a transition counts as allowed if f reaches 0.05 along some axis, as forbidden if it stays under 0.001, and as weak in between. These are the lowest at the points of the further run, among those from at most the 11 highest filled bands to at most the 7 lowest empty ones, with r²SCAN+rVV10's own energies.

At (0, 0.333, 0.25):

| ΔE (eV) | From | To | r² along x, y, z (Å²) | f along x | f along y | f along z | Kind |
| --- | --- | --- | --- | --- | --- | --- | --- |
| 1.038 | V1 (As p 60% and Sn p 21%) | C1 (Sn p 35%, Al s 26% and As p 18%) | 2.3601, 0.0000, 13.0991 | 0.6431 | 0.0000 | 3.5691 | allowed |
| 1.188 | V2 (As p 89%) | C1 (Sn p 35%, Al s 26% and As p 18%) | 0.0000, 0.0000, 0.0000 | 0.0000 | 0.0000 | 0.0000 | forbidden |
| 1.506 | V3 (As p 55% and Sn p 25%) | C1 (Sn p 35%, Al s 26% and As p 18%) | 0.3460, 0.0000, 0.4861 | 0.1368 | 0.0000 | 0.1922 | allowed |
| 1.732 | V4 (As p 77%) | C1 (Sn p 35%, Al s 26% and As p 18%) | 0.0243, 0.0000, 0.2186 | 0.0110 | 0.0000 | 0.0994 | allowed |
| 1.764 | V1 (As p 60% and Sn p 21%) | C2 (Sn p 24%, As s 14%, Al p 13% and As d 13%) | 0.1251, 0.0000, 0.5617 | 0.0579 | 0.0000 | 0.2601 | allowed |
| 1.777 | V5 (As p 70% and Sn p 23%) | C1 (Sn p 35%, Al s 26% and As p 18%) | 0.0000, 0.0176, 0.0000 | 0.0000 | 0.0082 | 0.0000 | weak |
| 1.914 | V2 (As p 89%) | C2 (Sn p 24%, As s 14%, Al p 13% and As d 13%) | 0.0000, 0.0148, 0.0000 | 0.0000 | 0.0074 | 0.0000 | weak |
| 1.919 | V1 (As p 60% and Sn p 21%) | C3 (Sn p 26%, As p 19%, As s 15% and Sn s 11%) | 0.2571, 0.0000, 0.0365 | 0.1295 | 0.0000 | 0.0184 | allowed |
| 2.069 | V2 (As p 89%) | C3 (Sn p 26%, As p 19%, As s 15% and Sn s 11%) | 0.0000, 1.3519, 0.0000 | 0.0000 | 0.7341 | 0.0000 | allowed |
| 2.233 | V3 (As p 55% and Sn p 25%) | C2 (Sn p 24%, As s 14%, Al p 13% and As d 13%) | 0.0040, 0.0000, 0.0138 | 0.0024 | 0.0000 | 0.0081 | weak |
| 2.240 | V6 (As p 76%) | C1 (Sn p 35%, Al s 26% and As p 18%) | 0.0708, 0.0000, 0.1224 | 0.0416 | 0.0000 | 0.0720 | allowed |
| 2.245 | V7 (As p 69% and Sn p 21%) | C1 (Sn p 35%, Al s 26% and As p 18%) | 0.0000, 0.0723, 0.0000 | 0.0000 | 0.0426 | 0.0000 | weak |

At (-0.167, 0, 0.333):

| ΔE (eV) | From | To | r² along x, y, z (Å²) | f along x | f along y | f along z | Kind |
| --- | --- | --- | --- | --- | --- | --- | --- |
| 1.733 | V1 (As p 64% and Sn p 17%) | C1 (Sn p 47% and As p 17%) | 1.3495, 0.0704, 7.0409 | 0.6137 | 0.0320 | 3.2019 | allowed |
| 2.276 | V2 (As p 81%) | C1 (Sn p 47% and As p 17%) | 0.0294, 0.0207, 0.6323 | 0.0176 | 0.0124 | 0.3777 | allowed |
| 2.502 | V3 (As p 68% and Sn p 19%) | C1 (Sn p 47% and As p 17%) | 0.0533, 0.0263, 0.2464 | 0.0350 | 0.0172 | 0.1618 | allowed |
| 2.791 | V1 (As p 64% and Sn p 17%) | C2 (Sn p 33% and As p 28%) | 0.0038, 0.4523, 0.0072 | 0.0028 | 0.3314 | 0.0053 | allowed |
| 2.968 | V4 (As p 81%) | C1 (Sn p 47% and As p 17%) | 0.0056, 0.0070, 0.0478 | 0.0043 | 0.0054 | 0.0373 | weak |
| 3.016 | V1 (As p 64% and Sn p 17%) | C3 (As p 36%, Sn s 14% and Sn p 14%) | 0.1723, 0.0010, 0.0098 | 0.1364 | 0.0008 | 0.0078 | allowed |
| 3.063 | V5 (As p 70% and Sn p 16%) | C1 (Sn p 47% and As p 17%) | 0.0299, 0.0040, 0.0099 | 0.0240 | 0.0032 | 0.0080 | weak |
| 3.205 | V6 (As p 70%) | C1 (Sn p 47% and As p 17%) | 0.0033, 0.0110, 0.0711 | 0.0028 | 0.0093 | 0.0598 | allowed |
| 3.335 | V2 (As p 81%) | C2 (Sn p 33% and As p 28%) | 0.0606, 0.3920, 0.0389 | 0.0531 | 0.3431 | 0.0340 | allowed |
| 3.395 | V1 (As p 64% and Sn p 17%) | C4 (As p 25%, Sn p 16%, Al s 12% and Cs d 10%) | 0.0245, 0.0977, 0.0306 | 0.0218 | 0.0871 | 0.0272 | allowed |
| 3.559 | V2 (As p 81%) | C3 (As p 36%, Sn s 14% and Sn p 14%) | 0.1648, 0.0115, 0.2654 | 0.1540 | 0.0108 | 0.2479 | allowed |
| 3.561 | V3 (As p 68% and Sn p 19%) | C2 (Sn p 33% and As p 28%) | 0.0745, 0.2762, 0.1076 | 0.0697 | 0.2582 | 0.1005 | allowed |

At (0, 0.5, 0):

| ΔE (eV) | From | To | r² along x, y, z (Å²) | f along x | f along y | f along z | Kind |
| --- | --- | --- | --- | --- | --- | --- | --- |
| 1.086 | V1 (As p 89%) | C1 (Sn p 33%, Al s 25% and As p 22%) | 0.0000, 0.0000, 0.0000 | 0.0000 | 0.0000 | 0.0000 | forbidden |
| 1.092 | V2 (As p 40%, Sn p 25% and Sn s 15%) | C1 (Sn p 33%, Al s 25% and As p 22%) | 1.6918, 0.0000, 12.3240 | 0.4848 | 0.0000 | 3.5316 | allowed |
| 1.116 | V3 (As p 74% and Sn p 15%) | C1 (Sn p 33%, Al s 25% and As p 22%) | 0.0000, 0.0000, 0.0000 | 0.0000 | 0.0000 | 0.0000 | forbidden |
| 1.603 | V4 (As p 65% and Sn p 20%) | C1 (Sn p 33%, Al s 25% and As p 22%) | 0.0000, 0.0000, 0.0000 | 0.0000 | 0.0000 | 0.0000 | forbidden |
| 1.735 | V5 (As p 70% and Sn p 23%) | C1 (Sn p 33%, Al s 25% and As p 22%) | 0.0000, 0.0405, 0.0000 | 0.0000 | 0.0184 | 0.0000 | weak |
| 1.805 | V1 (As p 89%) | C2 (Sn p 26%, As s 14%, As d 14%, Al s 12%, Al p 12% and Cs d 11%) | 0.0000, 0.0000, 0.0000 | 0.0000 | 0.0000 | 0.0000 | forbidden |
| 1.812 | V2 (As p 40%, Sn p 25% and Sn s 15%) | C2 (Sn p 26%, As s 14%, As d 14%, Al s 12%, Al p 12% and Cs d 11%) | 0.0884, 0.0000, 0.4518 | 0.0420 | 0.0000 | 0.2148 | allowed |
| 1.836 | V3 (As p 74% and Sn p 15%) | C2 (Sn p 26%, As s 14%, As d 14%, Al s 12%, Al p 12% and Cs d 11%) | 0.0000, 0.0000, 0.0000 | 0.0000 | 0.0000 | 0.0000 | forbidden |
| 1.891 | V1 (As p 89%) | C3 (Sn p 25%, As s 17%, As p 17%, Sn s 12% and Cs s 12%) | 0.0000, 2.5532, 0.0000 | 0.0000 | 1.2674 | 0.0000 | allowed |
| 1.897 | V2 (As p 40%, Sn p 25% and Sn s 15%) | C3 (Sn p 25%, As s 17%, As p 17%, Sn s 12% and Cs s 12%) | 0.0000, 0.0000, 0.0000 | 0.0000 | 0.0000 | 0.0000 | forbidden |
| 1.921 | V3 (As p 74% and Sn p 15%) | C3 (Sn p 25%, As s 17%, As p 17%, Sn s 12% and Cs s 12%) | 0.1802, 0.0000, 0.6652 | 0.0909 | 0.0000 | 0.3354 | allowed |
| 2.034 | V6 (As p 80%) | C1 (Sn p 33%, Al s 25% and As p 22%) | 0.0179, 0.0000, 0.1117 | 0.0095 | 0.0000 | 0.0596 | allowed |

At Γ:

| ΔE (eV) | From | To | r² along x, y, z (Å²) | f along x | f along y | f along z | Kind |
| --- | --- | --- | --- | --- | --- | --- | --- |
| 1.978 | V1 (As p 60% and Sn p 17%) | C1 (Sn p 19%, Al s 16%, As s 14%, Al p 12%, As p 12% and As d 11%) | 0.0000, 0.0000, 0.0000 | 0.0000 | 0.0000 | 0.0000 | forbidden |
| 2.084 | V2 (As p 88%) | C1 (Sn p 19%, Al s 16%, As s 14%, Al p 12%, As p 12% and As d 11%) | 0.0000, 0.0000, 0.0000 | 0.0000 | 0.0000 | 0.0000 | forbidden |
| 2.182 | V3 (As p 90%) | C1 (Sn p 19%, Al s 16%, As s 14%, Al p 12%, As p 12% and As d 11%) | 0.0000, 0.0000, 0.0000 | 0.0000 | 0.0000 | 0.0000 | forbidden |
| 2.298 | V1 (As p 60% and Sn p 17%) | C2 (Sn p 40%, Sn s 15% and As p 10%) | 0.0144, 0.0000, 0.0031 | 0.0087 | 0.0000 | 0.0018 | weak |
| 2.404 | V2 (As p 88%) | C2 (Sn p 40%, Sn s 15% and As p 10%) | 0.0000, 0.0614, 0.0000 | 0.0000 | 0.0387 | 0.0000 | weak |
| 2.442 | V4 (As p 74% and Sn p 19%) | C1 (Sn p 19%, Al s 16%, As s 14%, Al p 12%, As p 12% and As d 11%) | 0.0000, 1.3068, 0.0000 | 0.0000 | 0.8374 | 0.0000 | allowed |
| 2.502 | V3 (As p 90%) | C2 (Sn p 40%, Sn s 15% and As p 10%) | 0.1183, 0.0000, 0.1114 | 0.0777 | 0.0000 | 0.0732 | allowed |
| 2.504 | V5 (As p 65% and Sn p 19%) | C1 (Sn p 19%, Al s 16%, As s 14%, Al p 12%, As p 12% and As d 11%) | 0.0670, 0.0000, 0.1896 | 0.0440 | 0.0000 | 0.1246 | allowed |
| 2.762 | V4 (As p 74% and Sn p 19%) | C2 (Sn p 40%, Sn s 15% and As p 10%) | 0.0000, 0.0000, 0.0000 | 0.0000 | 0.0000 | 0.0000 | forbidden |
| 2.803 | V1 (As p 60% and Sn p 17%) | C3 (Sn p 34%, As p 24%, As s 14% and Cs s 12%) | 0.2741, 0.0000, 0.7976 | 0.2016 | 0.0000 | 0.5868 | allowed |
| 2.825 | V5 (As p 65% and Sn p 19%) | C2 (Sn p 40%, Sn s 15% and As p 10%) | 0.0000, 0.0000, 0.0000 | 0.0000 | 0.0000 | 0.0000 | forbidden |
| 2.872 | V1 (As p 60% and Sn p 17%) | C4 (As p 34%, Sn s 14%, As s 13% and Al s 12%) | 0.0000, 0.0000, 0.0000 | 0.0000 | 0.0000 | 0.0000 | forbidden |

The lowest transition, at (0, 0.333, 0.25), goes from As p 60% and Sn p 21% to Sn p 35%, Al s 26% and As p 18%. It is allowed, with f = 3.569 along z.

#### The spectrum

These are rows of VASP's imaginary part, every 0.1 eV and then every 0.5, on the 10×6×4 mesh, from just under the gap, before any shift.

```
  frequency dependent IMAGINARY DIELECTRIC FUNCTION (independent particle, no local field effects) density-density
     E(ev)      X         Y         Z        XY        YZ        ZX
    0.800000    0.000000    0.000000    0.000000    0.000000    0.000000    0.000000
    0.900000    0.000000    0.000000    0.000000    0.000000    0.000000    0.000000
    1.000000    0.000000    0.000000    0.000000    0.000000    0.000000    0.000000
    1.100000    1.084723    0.006980    6.654186   -0.000000   -0.000000    2.650633
    1.200000    2.159130    0.036717   12.910266   -0.000000   -0.000000    5.171622
    1.300000    2.357607    0.068844   14.206579   -0.000000   -0.000000    5.634049
    1.400000    2.572191    0.114437   15.481158   -0.000000   -0.000000    6.111545
    1.500000    2.686472    0.162267   15.849358   -0.000000   -0.000000    6.251252
    1.600000    2.833987    0.221786   17.512806   -0.000000   -0.000000    6.670763
    1.700000    3.040118    0.361077   18.576494   -0.000000   -0.000000    6.902764
    1.800000    2.836000    0.601664   18.442411   -0.000000   -0.000000    6.478515
    1.900000    2.765161    0.882133   19.271058   -0.000000   -0.000000    6.421218
    2.000000    2.772655    1.349895   20.401918   -0.000000   -0.000000    6.441326
    2.100000    3.029334    2.043389   24.229291   -0.000000   -0.000001    7.188484
    2.200000    4.224635    3.483150   42.012648   -0.000000   -0.000001   11.571235
    2.300000    2.779655    3.381932   21.767582   -0.000000   -0.000000    6.036435
    2.400000    1.657497    3.638797    9.345410    0.000000   -0.000000    1.738457
    2.500000    1.661031    3.890198    6.943639    0.000000   -0.000000    0.907928
    2.600000    1.777818    4.199620    5.860651    0.000000   -0.000000    0.429478
    2.700000    1.776111    4.209692    4.847927    0.000000   -0.000000    0.423290
    2.800000    1.905472    4.454473    4.560486    0.000000   -0.000000    0.451570
    2.900000    2.724692    5.281949    5.269173    0.000000   -0.000000    0.344384
    3.000000    2.692692    5.930479    5.077698    0.000000    0.000000    0.108631
    3.100000    2.965264    6.332658    5.616886    0.000000    0.000000   -0.116665
    3.200000    3.412563    7.258135    5.483926    0.000000    0.000000    0.073630
    3.300000    4.211646    9.136502    6.014299    0.000000    0.000000    0.235903
    3.400000    4.841377   13.894727    8.079496    0.000000    0.000000    0.114863
    3.500000    5.315460   16.992398    9.283884    0.000000    0.000000    0.161644
    3.600000    6.166356   17.496096    8.685994    0.000000    0.000000    0.147635
    3.700000    7.476091   18.981022    8.689573    0.000000    0.000000    0.280997
    3.800000    7.593935   19.214555    8.459316    0.000000    0.000000    0.287048
    3.900000    7.872778   21.378062    7.631618    0.000000    0.000000    0.124503
    4.000000    7.303475   20.324115    7.072152    0.000000    0.000000   -0.069143
    4.100000    8.796640   21.483794    8.247128    0.000000    0.000000    0.566261
    4.200000    9.152958   20.723020    7.873094    0.000000    0.000000    0.747711
    4.300000   10.149398   18.120151    7.671348    0.000000    0.000000    0.582441
    4.400000   11.200618   17.347511    7.606926    0.000000    0.000000    0.567725
    4.500000   12.538622   18.357239    8.660138    0.000000    0.000000    0.146964
    4.600000   13.207848   16.494317    8.684019    0.000000    0.000000    0.217110
    4.700000   14.798989   15.249283    9.185117    0.000000    0.000000   -0.820206
    4.800000   15.059793   13.431330    9.420584   -0.000000    0.000000   -0.746340
    4.900000   15.452355   13.084586   10.184018   -0.000000    0.000000   -0.296404
    5.000000   14.947928   12.201746   10.625515   -0.000000    0.000000   -0.694088
    5.100000   15.334245   11.387689   12.935164   -0.000000    0.000000   -1.366423
    5.200000   15.019563   10.374364   12.493433   -0.000000   -0.000000   -0.459537
    5.300000   16.815113   10.908891   13.918625   -0.000000   -0.000000   -0.991848
    5.400000   13.685710    8.682503   10.176676   -0.000000    0.000000   -1.186542
    5.500000   13.594357    8.806567    9.229689   -0.000000    0.000000   -1.884424
    5.600000   12.334223    7.265779    8.401747   -0.000000    0.000000   -1.544077
    5.700000   12.538596    6.914591    8.325992   -0.000000    0.000000   -1.332097
    5.800000   10.810698    6.565877    7.395872   -0.000000    0.000000   -1.314444
    5.900000   10.068852    6.008892    7.025383   -0.000000    0.000000   -1.343016
    6.000000    9.696938    5.137952    6.986838   -0.000000    0.000000   -1.272252
    6.100000    9.874460    5.122809    7.479857   -0.000000    0.000000   -1.883391
    6.200000    7.676589    4.915988    6.181718   -0.000000    0.000000   -1.652953
    6.300000    6.959019    4.499661    5.199413   -0.000000    0.000000   -1.220967
    6.400000    6.308535    3.907145    5.035562   -0.000000    0.000000   -1.073891
    6.500000    5.589383    3.704478    4.857880   -0.000000    0.000000   -0.907642
    6.600000    5.210212    4.001359    4.485756   -0.000000    0.000000   -0.776540
    6.700000    4.847227    3.477833    3.763423   -0.000000    0.000000   -0.546914
    6.800000    4.353030    3.288686    3.509590   -0.000000    0.000000   -0.510714
    6.900000    3.800998    2.948739    2.882697   -0.000000    0.000000   -0.270806
    7.000000    3.756896    3.069357    2.736724   -0.000000    0.000000   -0.217788
    7.100000    3.593782    2.786266    2.599155   -0.000000    0.000000   -0.143931
    7.200000    3.313056    2.558074    2.410136   -0.000000    0.000000   -0.111614
    7.300000    3.244523    2.281868    2.343200   -0.000000    0.000000   -0.069223
    7.400000    2.889049    2.153565    2.172381   -0.000000   -0.000000    0.044588
    7.500000    2.849481    2.127995    2.104836   -0.000000   -0.000000    0.034584
    7.600000    2.695860    2.040497    2.056525   -0.000000    0.000000   -0.081138
    7.700000    2.613863    1.801488    1.932584   -0.000000    0.000000   -0.109549
    7.800000    2.427522    1.633167    1.917368   -0.000000    0.000000   -0.148842
    7.900000    2.356108    1.549165    1.846647   -0.000000    0.000000   -0.133828
    8.000000    2.409722    1.467591    1.693486   -0.000000    0.000000   -0.219089
    8.100000    2.236543    1.445026    1.576377   -0.000000    0.000000   -0.267118
    8.200000    1.984078    1.321008    1.512308   -0.000000    0.000000   -0.294989
    8.300000    2.081368    1.267665    1.635542   -0.000000    0.000000   -0.321445
    8.400000    1.900619    1.209535    1.559644   -0.000000    0.000000   -0.243836
    8.500000    1.823846    1.180836    1.538760   -0.000000    0.000000   -0.236681
    8.600000    1.751292    1.127536    1.492493   -0.000000    0.000000   -0.183890
    8.700000    1.733559    1.046574    1.514410   -0.000000   -0.000000   -0.157441
    8.800000    1.597797    1.039646    1.429834   -0.000000   -0.000000   -0.115264
    8.900000    1.496181    0.970427    1.289262   -0.000000   -0.000000   -0.080978
    9.000000    1.437975    0.985436    1.225631   -0.000000   -0.000000   -0.046836
    9.100000    1.367758    1.001843    1.136296   -0.000000   -0.000000   -0.034621
    9.200000    1.305952    0.976918    1.018822   -0.000000    0.000000   -0.051527
    9.300000    1.294535    0.926852    0.939299   -0.000000    0.000000   -0.036508
    9.400000    1.341026    0.915634    0.886536   -0.000000    0.000000   -0.057683
    9.500000    1.166095    0.868374    0.812439   -0.000000    0.000000   -0.022786
    9.600000    1.060177    0.818610    0.759762   -0.000000    0.000000   -0.001098
    9.700000    1.006419    0.793327    0.750985   -0.000000    0.000000   -0.005308
    9.800000    0.936104    0.796834    0.771592   -0.000000    0.000000   -0.031291
    9.900000    0.903374    0.758986    0.755613   -0.000000    0.000000   -0.001806
   10.000000    0.880579    0.735369    0.773159   -0.000000   -0.000000    0.004645
   10.100000    0.838753    0.721919    0.788521   -0.000000    0.000000   -0.034167
   10.200000    0.782726    0.711901    0.738406   -0.000000    0.000000   -0.013143
   10.300000    0.765888    0.687124    0.703786   -0.000000    0.000000   -0.022048
   10.400000    0.748250    0.678126    0.681416   -0.000000    0.000000   -0.028876
   10.500000    0.758761    0.676650    0.659675   -0.000000    0.000000   -0.027847
   10.600000    0.736326    0.672184    0.609399   -0.000000    0.000000   -0.041401
   10.700000    0.760368    0.710206    0.621704   -0.000000    0.000000   -0.051328
   10.800000    0.766412    0.725161    0.559391   -0.000000    0.000000   -0.056444
   10.900000    0.841368    0.781749    0.552769   -0.000000    0.000000   -0.050743
   11.000000    0.909270    0.752852    0.576652   -0.000000    0.000000   -0.048780
   11.500000    1.077578    0.867514    0.772546   -0.000000    0.000000   -0.050254
   12.000000    0.912330    1.628891    0.926937    0.000000    0.000000    0.117728
   12.500000    1.038501    1.921938    1.191156    0.000000    0.000000    0.078414
   13.000000    0.783415    1.291275    1.103578    0.000000    0.000000   -0.020744
   13.500000    0.634211    0.898818    0.875766    0.000000    0.000000   -0.009563
   14.000000    0.768624    1.076219    1.015882    0.000000    0.000000    0.018670
   14.500000    0.868266    1.093466    0.965091    0.000000    0.000000    0.048593
   15.000000    0.938907    0.986790    1.101683    0.000000   -0.000000    0.113039
   15.500000    1.432366    0.941258    1.307671   -0.000000   -0.000000   -0.020552
   16.000000    1.322719    1.125691    1.430432   -0.000000   -0.000000    0.006985
   16.500000    1.207855    0.966788    0.996117   -0.000000    0.000000   -0.027570
   17.000000    0.999627    0.684322    1.025977   -0.000000   -0.000000   -0.005166
   17.500000    0.621745    0.542945    0.610499   -0.000000   -0.000000   -0.002552
   18.000000    0.428673    0.369934    0.502508   -0.000000   -0.000000    0.019570
   18.500000    0.357477    0.295362    0.361403   -0.000000   -0.000000    0.010267
   19.000000    0.291802    0.274423    0.308084   -0.000000   -0.000000    0.009609
   19.500000    0.241806    0.255304    0.249776    0.000000    0.000000   -0.001446
   20.000000    0.228015    0.230666    0.241831    0.000000    0.000000   -0.012551
   20.500000    0.205563    0.278428    0.243610    0.000000    0.000000    0.007655
   21.000000    0.178234    0.232792    0.210543    0.000000    0.000000    0.000519
   21.500000    0.170910    0.172025    0.197972    0.000000   -0.000000   -0.003110
   22.000000    0.139452    0.173409    0.166376    0.000000    0.000000   -0.002633
   22.500000    0.137721    0.172978    0.145661    0.000000    0.000000   -0.001471
```

Every transition under 30 eV was moved up by the 0.185 eV that brings the gap to HSE06's, with its dipole kept, and ε₁ was found again. That takes the mean static permittivity from 11.23 to 10.60, with principal values from 7.09 to 15.83.

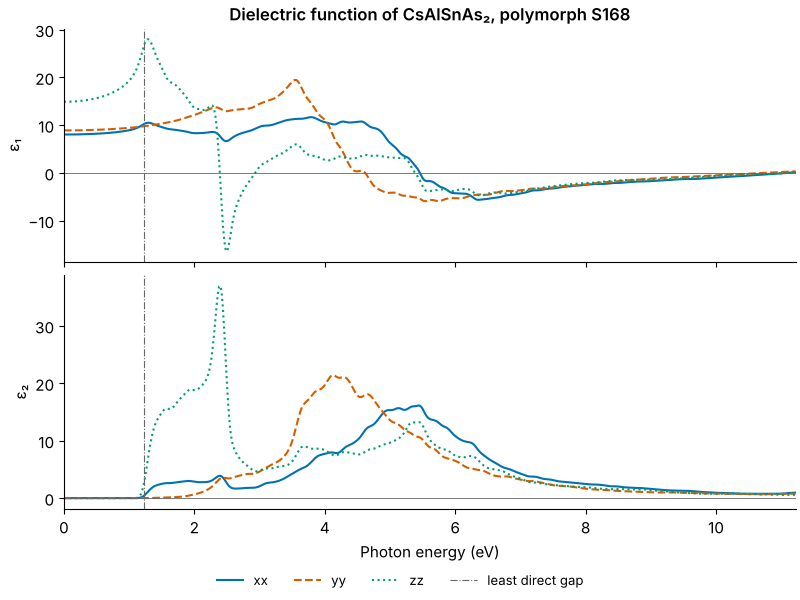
The real (top) and imaginary (bottom) diagonal parts of the dielectric tensor from independent transitions in r²SCAN+rVV10, moved up by 0.19 eV to HSE06's gap, smoothed by 0.05 eV.

The table gives the tensor that results, in the axes above, each value as a mean over 0.02 eV. The complex index is n + ik = √ε, the absorption coefficient is α = 4πk/λ, and the reflectance face on is |(√ε − 1)/(√ε + 1)|². In the table n, k and α are those of the mean of the tensor's diagonal, and R is the mean over its three principal polarisations.

| Energy (eV) | ε₁ xx | ε₁ yy | ε₁ zz | ε₁ xz | ε₂ xx | ε₂ yy | ε₂ zz | ε₂ xz | n | k | α (1/µm) | R (%) |
| --- | --- | --- | --- | --- | --- | --- | --- | --- | --- | --- | --- | --- |
| 0.0 | 8.03 | 8.90 | 14.89 | 2.71 | 0.00 | 0.00 | 0.00 | 0.00 | 3.257 | 0.000 | 0.00 | 27.1 |
| 0.3 | 8.09 | 8.94 | 15.14 | 2.79 | 0.00 | 0.00 | 0.00 | 0.00 | 3.275 | 0.000 | 0.00 | 27.2 |
| 0.4 | 8.14 | 8.97 | 15.35 | 2.86 | 0.00 | 0.00 | 0.00 | 0.00 | 3.290 | 0.000 | 0.00 | 27.4 |
| 0.5 | 8.20 | 9.02 | 15.64 | 2.96 | 0.00 | 0.00 | 0.00 | 0.00 | 3.310 | 0.000 | 0.00 | 27.5 |
| 0.6 | 8.28 | 9.08 | 16.02 | 3.09 | 0.00 | 0.00 | 0.00 | 0.00 | 3.336 | 0.000 | 0.00 | 27.8 |
| 0.7 | 8.38 | 9.14 | 16.51 | 3.25 | 0.00 | 0.00 | 0.00 | 0.00 | 3.369 | 0.000 | 0.00 | 28.1 |
| 0.8 | 8.52 | 9.22 | 17.16 | 3.48 | 0.00 | 0.00 | 0.00 | 0.00 | 3.411 | 0.000 | 0.00 | 28.4 |
| 0.9 | 8.69 | 9.32 | 18.02 | 3.78 | 0.00 | 0.00 | 0.00 | 0.00 | 3.466 | 0.000 | 0.00 | 28.9 |
| 1.0 | 8.92 | 9.43 | 19.23 | 4.21 | 0.00 | 0.00 | 0.00 | 0.00 | 3.539 | 0.000 | 0.00 | 29.4 |
| 1.1 | 9.26 | 9.56 | 21.09 | 4.89 | 0.00 | 0.00 | 0.00 | 0.00 | 3.648 | 0.000 | 0.00 | 30.2 |
| 1.2 | 9.95 | 9.71 | 25.07 | 6.40 | 0.00 | 0.00 | 0.00 | 0.00 | 3.862 | 0.000 | 0.00 | 31.5 |
| 1.3 | 10.66 | 9.90 | 28.91 | 7.86 | 1.29 | 0.01 | 7.90 | 3.15 | 4.078 | 0.376 | 4.95 | 33.0 |
| 1.4 | 10.07 | 10.11 | 24.97 | 6.18 | 2.25 | 0.04 | 13.38 | 5.36 | 3.936 | 0.663 | 9.41 | 33.2 |
| 1.5 | 9.66 | 10.33 | 22.36 | 4.98 | 2.43 | 0.07 | 14.64 | 5.81 | 3.831 | 0.746 | 11.34 | 33.2 |
| 1.6 | 9.10 | 10.58 | 18.58 | 3.33 | 2.52 | 0.12 | 15.02 | 5.95 | 3.660 | 0.804 | 13.04 | 33.0 |
| 1.7 | 9.07 | 10.88 | 18.71 | 3.09 | 2.72 | 0.17 | 16.10 | 6.33 | 3.691 | 0.858 | 14.78 | 33.6 |
| 1.8 | 8.82 | 11.23 | 17.02 | 2.16 | 2.83 | 0.23 | 17.58 | 6.66 | 3.640 | 0.945 | 17.24 | 34.1 |
| 1.9 | 8.61 | 11.69 | 15.76 | 1.41 | 3.07 | 0.39 | 18.95 | 6.99 | 3.617 | 1.033 | 19.89 | 34.7 |
| 2.0 | 8.28 | 12.13 | 13.43 | 0.35 | 2.81 | 0.64 | 18.40 | 6.42 | 3.515 | 1.036 | 21.00 | 34.7 |
| 2.1 | 8.34 | 12.62 | 13.22 | 0.11 | 2.77 | 0.94 | 19.43 | 6.43 | 3.546 | 1.087 | 23.14 | 35.3 |
| 2.2 | 8.43 | 13.16 | 13.13 | -0.11 | 2.78 | 1.43 | 20.66 | 6.47 | 3.592 | 1.154 | 25.73 | 36.1 |
| 2.3 | 8.71 | 13.78 | 15.76 | 0.42 | 3.18 | 2.23 | 26.40 | 7.73 | 3.830 | 1.384 | 32.27 | 37.9 |
| 2.4 | 7.69 | 13.56 | -0.73 | -4.01 | 4.40 | 3.72 | 44.29 | 12.18 | 3.578 | 2.442 | 59.40 | 42.2 |
| 2.5 | 6.23 | 12.73 | -21.44 | -9.96 | 2.35 | 3.28 | 16.72 | 4.55 | 1.826 | 2.040 | 51.68 | 46.3 |
| 2.6 | 7.62 | 13.22 | -8.36 | -6.25 | 1.65 | 3.70 | 9.05 | 1.61 | 2.293 | 1.047 | 27.59 | 43.4 |
| 2.7 | 8.23 | 13.31 | -4.92 | -4.96 | 1.68 | 3.93 | 6.69 | 0.82 | 2.493 | 0.822 | 22.50 | 41.2 |
| 2.8 | 8.60 | 13.40 | -2.51 | -3.87 | 1.78 | 4.24 | 5.75 | 0.44 | 2.654 | 0.739 | 20.98 | 37.6 |
| 2.9 | 9.00 | 13.63 | -0.75 | -3.22 | 1.76 | 4.17 | 4.69 | 0.44 | 2.775 | 0.637 | 18.74 | 33.9 |
| 3.0 | 9.71 | 14.54 | 1.49 | -2.92 | 1.98 | 4.60 | 4.68 | 0.44 | 2.995 | 0.626 | 19.05 | 30.6 |
| 3.1 | 9.88 | 14.89 | 2.25 | -2.75 | 2.76 | 5.32 | 5.27 | 0.32 | 3.087 | 0.721 | 22.66 | 30.9 |
| 3.2 | 10.05 | 15.36 | 3.11 | -2.51 | 2.71 | 5.97 | 5.11 | 0.09 | 3.168 | 0.725 | 23.52 | 30.3 |
| 3.3 | 10.52 | 16.20 | 3.75 | -2.08 | 3.00 | 6.45 | 5.59 | -0.09 | 3.277 | 0.765 | 25.58 | 31.2 |
| 3.4 | 11.03 | 17.47 | 4.54 | -1.76 | 3.53 | 7.47 | 5.55 | 0.11 | 3.416 | 0.808 | 27.85 | 32.2 |
| 3.5 | 11.18 | 19.16 | 5.63 | -1.76 | 4.24 | 9.53 | 6.09 | 0.23 | 3.584 | 0.923 | 32.76 | 33.9 |
| 3.6 | 11.37 | 19.50 | 6.10 | -1.66 | 4.97 | 14.58 | 8.49 | 0.10 | 3.727 | 1.254 | 45.75 | 37.2 |
| 3.7 | 11.34 | 15.73 | 3.85 | -1.47 | 5.28 | 16.63 | 9.03 | 0.15 | 3.528 | 1.462 | 54.81 | 37.9 |
| 3.8 | 11.79 | 14.75 | 3.52 | -1.31 | 6.29 | 17.77 | 8.51 | 0.17 | 3.521 | 1.542 | 59.39 | 38.4 |
| 3.9 | 11.15 | 12.04 | 3.45 | -1.47 | 7.55 | 18.86 | 8.82 | 0.25 | 3.435 | 1.709 | 67.56 | 39.1 |
| 4.0 | 10.69 | 11.41 | 2.70 | -1.60 | 7.65 | 19.51 | 8.39 | 0.24 | 3.370 | 1.758 | 71.28 | 39.2 |
| 4.1 | 10.36 | 9.10 | 2.65 | -1.46 | 8.05 | 21.70 | 7.60 | 0.10 | 3.305 | 1.884 | 78.28 | 39.4 |
| 4.2 | 10.30 | 5.84 | 3.61 | -0.99 | 7.37 | 20.28 | 7.26 | 0.01 | 3.158 | 1.842 | 78.43 | 38.2 |
| 4.3 | 10.83 | 3.82 | 3.16 | -1.01 | 8.94 | 21.36 | 8.19 | 0.63 | 3.168 | 2.025 | 88.25 | 40.7 |
| 4.4 | 10.47 | 0.68 | 2.96 | -1.51 | 9.22 | 20.19 | 7.85 | 0.73 | 2.999 | 2.071 | 92.35 | 41.0 |
| 4.5 | 10.53 | 0.09 | 3.05 | -1.57 | 10.11 | 17.78 | 7.56 | 0.65 | 2.934 | 2.014 | 91.84 | 40.6 |
| 4.6 | 11.09 | 1.02 | 3.98 | -2.00 | 11.80 | 18.01 | 7.85 | 0.51 | 3.083 | 2.035 | 94.90 | 41.2 |
| 4.7 | 9.44 | -1.90 | 3.42 | -2.12 | 12.54 | 17.95 | 8.61 | 0.15 | 2.932 | 2.223 | 105.89 | 43.2 |
| 4.8 | 9.38 | -3.46 | 3.79 | -2.53 | 13.37 | 16.06 | 8.83 | 0.04 | 2.863 | 2.228 | 108.37 | 43.9 |
| 4.9 | 8.19 | -3.96 | 3.45 | -2.13 | 14.95 | 15.00 | 9.22 | -0.89 | 2.816 | 2.318 | 115.12 | 44.9 |
| 5.0 | 6.09 | -4.19 | 3.14 | -1.39 | 15.12 | 13.31 | 9.44 | -0.67 | 2.685 | 2.351 | 119.16 | 45.1 |
| 5.1 | 5.48 | -4.13 | 3.12 | -1.71 | 15.40 | 12.95 | 10.19 | -0.35 | 2.685 | 2.392 | 123.64 | 45.8 |
| 5.2 | 3.62 | -4.92 | 3.19 | -2.15 | 15.05 | 11.93 | 10.71 | -0.88 | 2.570 | 2.444 | 128.83 | 46.8 |
| 5.3 | 3.54 | -4.62 | 2.42 | -1.15 | 15.79 | 11.47 | 13.48 | -1.28 | 2.649 | 2.563 | 137.70 | 48.5 |
| 5.4 | 1.53 | -5.04 | -0.09 | -1.69 | 15.25 | 10.27 | 12.62 | -0.49 | 2.405 | 2.643 | 144.66 | 49.9 |
| 5.5 | -2.08 | -6.14 | -3.42 | -1.33 | 15.98 | 10.55 | 13.29 | -1.00 | 2.230 | 2.976 | 165.88 | 54.8 |
| 5.6 | -1.47 | -5.57 | -3.75 | -1.92 | 13.77 | 8.71 | 10.09 | -1.44 | 1.980 | 2.741 | 155.60 | 53.5 |
| 5.7 | -2.06 | -5.91 | -3.56 | -1.03 | 13.67 | 8.69 | 9.15 | -1.89 | 1.916 | 2.741 | 158.37 | 53.7 |
| 5.8 | -3.08 | -5.81 | -3.37 | -0.60 | 12.21 | 7.10 | 8.29 | -1.45 | 1.729 | 2.660 | 156.36 | 53.8 |
| 5.9 | -4.10 | -5.26 | -3.73 | -0.68 | 12.19 | 6.90 | 8.31 | -1.44 | 1.697 | 2.691 | 160.94 | 54.3 |
| 6.0 | -4.22 | -5.25 | -3.78 | -0.47 | 10.69 | 6.52 | 7.24 | -1.30 | 1.558 | 2.616 | 159.07 | 54.4 |
| 6.1 | -4.30 | -5.41 | -3.37 | -0.35 | 9.98 | 5.90 | 7.10 | -1.30 | 1.493 | 2.567 | 158.72 | 54.4 |
| 6.2 | -4.36 | -4.83 | -3.19 | -0.56 | 9.76 | 5.14 | 7.21 | -1.34 | 1.469 | 2.508 | 157.58 | 53.9 |
| 6.3 | -5.65 | -4.74 | -4.40 | -0.23 | 9.59 | 5.00 | 7.41 | -1.94 | 1.397 | 2.623 | 167.52 | 56.9 |
| 6.4 | -5.38 | -4.42 | -4.80 | 0.42 | 7.74 | 4.97 | 6.04 | -1.59 | 1.236 | 2.529 | 164.05 | 57.1 |
| 6.5 | -5.45 | -4.68 | -4.27 | 0.49 | 6.85 | 4.36 | 5.19 | -1.21 | 1.113 | 2.457 | 161.86 | 58.0 |
| 6.6 | -5.16 | -4.20 | -4.12 | 0.54 | 6.28 | 3.89 | 4.95 | -1.05 | 1.062 | 2.372 | 158.64 | 57.3 |
| 6.7 | -5.05 | -3.89 | -4.14 | 0.58 | 5.49 | 3.67 | 4.85 | -0.90 | 1.008 | 2.319 | 157.48 | 57.3 |
| 6.8 | -4.59 | -3.77 | -4.40 | 0.64 | 5.20 | 3.89 | 4.32 | -0.76 | 0.979 | 2.282 | 157.30 | 57.1 |
| 6.9 | -4.63 | -3.82 | -4.08 | 0.61 | 4.77 | 3.46 | 3.73 | -0.52 | 0.893 | 2.231 | 156.03 | 58.3 |
| 7.0 | -4.27 | -3.62 | -3.96 | 0.61 | 4.31 | 3.27 | 3.48 | -0.50 | 0.853 | 2.162 | 153.41 | 57.9 |
| 7.1 | -4.05 | -3.48 | -3.81 | 0.58 | 3.77 | 2.91 | 2.81 | -0.26 | 0.758 | 2.087 | 150.19 | 59.2 |
| 7.2 | -3.56 | -3.26 | -3.25 | 0.47 | 3.79 | 3.04 | 2.76 | -0.21 | 0.800 | 2.000 | 145.95 | 55.8 |
| 7.3 | -3.71 | -3.36 | -3.20 | 0.40 | 3.49 | 2.73 | 2.57 | -0.14 | 0.735 | 1.991 | 147.29 | 57.9 |
| 7.4 | -3.30 | -3.22 | -2.98 | 0.34 | 3.32 | 2.54 | 2.38 | -0.12 | 0.715 | 1.918 | 143.84 | 56.9 |
| 7.5 | -3.29 | -3.05 | -2.76 | 0.35 | 3.16 | 2.25 | 2.33 | -0.03 | 0.689 | 1.872 | 142.34 | 56.8 |
| 7.6 | -3.04 | -2.77 | -2.62 | 0.21 | 2.87 | 2.15 | 2.16 | 0.05 | 0.664 | 1.803 | 138.85 | 56.0 |
| 7.7 | -2.87 | -2.75 | -2.45 | 0.08 | 2.83 | 2.06 | 2.09 | 0.04 | 0.658 | 1.767 | 137.90 | 55.4 |
| 7.8 | -2.74 | -2.64 | -2.34 | 0.00 | 2.68 | 2.01 | 2.02 | -0.09 | 0.646 | 1.730 | 136.73 | 54.9 |
| 7.9 | -2.63 | -2.53 | -2.19 | 0.00 | 2.60 | 1.79 | 1.93 | -0.12 | 0.625 | 1.686 | 134.97 | 54.8 |
| 8.0 | -2.48 | -2.38 | -2.10 | 0.00 | 2.42 | 1.62 | 1.92 | -0.15 | 0.606 | 1.640 | 132.98 | 54.4 |
| 8.1 | -2.37 | -2.22 | -2.08 | -0.01 | 2.35 | 1.54 | 1.80 | -0.13 | 0.591 | 1.604 | 131.68 | 54.2 |
| 8.2 | -2.31 | -2.07 | -1.95 | -0.03 | 2.38 | 1.43 | 1.67 | -0.22 | 0.584 | 1.565 | 130.04 | 53.7 |
| 8.3 | -2.30 | -1.93 | -1.78 | -0.02 | 2.23 | 1.45 | 1.58 | -0.29 | 0.574 | 1.527 | 128.46 | 52.8 |
| 8.4 | -2.06 | -1.87 | -1.61 | 0.05 | 2.01 | 1.30 | 1.52 | -0.30 | 0.549 | 1.466 | 124.85 | 52.4 |
| 8.5 | -2.17 | -1.76 | -1.59 | 0.15 | 2.01 | 1.24 | 1.60 | -0.31 | 0.552 | 1.465 | 126.25 | 52.1 |
| 8.6 | -1.99 | -1.61 | -1.53 | 0.17 | 1.88 | 1.19 | 1.54 | -0.23 | 0.542 | 1.416 | 123.46 | 51.0 |
| 8.7 | -1.90 | -1.52 | -1.45 | 0.19 | 1.81 | 1.17 | 1.54 | -0.22 | 0.543 | 1.385 | 122.16 | 49.8 |
| 8.8 | -1.77 | -1.42 | -1.38 | 0.21 | 1.77 | 1.12 | 1.50 | -0.18 | 0.543 | 1.349 | 120.32 | 48.7 |
| 8.9 | -1.82 | -1.31 | -1.40 | 0.21 | 1.71 | 1.05 | 1.52 | -0.15 | 0.532 | 1.340 | 120.85 | 48.9 |
| 9.0 | -1.71 | -1.23 | -1.49 | 0.21 | 1.60 | 1.04 | 1.40 | -0.11 | 0.511 | 1.318 | 120.25 | 49.3 |
| 9.1 | -1.63 | -1.11 | -1.40 | 0.20 | 1.49 | 0.97 | 1.28 | -0.07 | 0.489 | 1.272 | 117.35 | 49.0 |
| 9.2 | -1.58 | -1.01 | -1.34 | 0.17 | 1.41 | 0.99 | 1.22 | -0.04 | 0.484 | 1.244 | 116.02 | 48.2 |
| 9.3 | -1.46 | -0.94 | -1.31 | 0.13 | 1.33 | 1.00 | 1.12 | -0.04 | 0.475 | 1.210 | 114.10 | 47.6 |
| 9.4 | -1.36 | -0.91 | -1.22 | 0.13 | 1.30 | 0.98 | 1.00 | -0.05 | 0.465 | 1.175 | 111.96 | 47.1 |
| 9.5 | -1.29 | -0.86 | -1.13 | 0.12 | 1.29 | 0.92 | 0.93 | -0.04 | 0.457 | 1.142 | 109.93 | 46.7 |
| 9.6 | -1.33 | -0.80 | -1.05 | 0.12 | 1.27 | 0.89 | 0.87 | -0.05 | 0.451 | 1.123 | 109.22 | 46.4 |
| 9.7 | -1.26 | -0.72 | -0.95 | 0.12 | 1.14 | 0.87 | 0.80 | -0.02 | 0.434 | 1.079 | 106.05 | 45.8 |
| 9.8 | -1.16 | -0.65 | -0.81 | 0.10 | 1.05 | 0.82 | 0.76 | 0.00 | 0.427 | 1.028 | 102.07 | 44.5 |
| 9.9 | -1.08 | -0.57 | -0.70 | 0.07 | 1.00 | 0.79 | 0.75 | -0.01 | 0.432 | 0.985 | 98.82 | 42.4 |
| 10.0 | -0.98 | -0.51 | -0.64 | 0.09 | 0.93 | 0.79 | 0.76 | -0.02 | 0.436 | 0.947 | 96.02 | 40.6 |
| 10.1 | -0.88 | -0.46 | -0.54 | 0.08 | 0.90 | 0.75 | 0.76 | 0.00 | 0.443 | 0.907 | 92.86 | 38.6 |
| 10.2 | -0.81 | -0.38 | -0.50 | 0.04 | 0.88 | 0.73 | 0.77 | 0.00 | 0.453 | 0.876 | 90.61 | 36.7 |
| 10.3 | -0.76 | -0.32 | -0.50 | 0.05 | 0.82 | 0.72 | 0.77 | -0.03 | 0.452 | 0.855 | 89.21 | 35.9 |
| 10.4 | -0.64 | -0.24 | -0.44 | 0.05 | 0.78 | 0.71 | 0.73 | -0.01 | 0.459 | 0.807 | 85.03 | 33.6 |
| 10.5 | -0.55 | -0.17 | -0.38 | 0.04 | 0.77 | 0.69 | 0.71 | -0.02 | 0.471 | 0.766 | 81.47 | 31.3 |
| 10.6 | -0.45 | -0.09 | -0.33 | 0.04 | 0.75 | 0.68 | 0.68 | -0.03 | 0.484 | 0.725 | 77.91 | 28.9 |
| 10.7 | -0.39 | -0.02 | -0.29 | 0.03 | 0.75 | 0.67 | 0.65 | -0.03 | 0.499 | 0.692 | 75.10 | 26.8 |
| 10.8 | -0.28 | 0.08 | -0.20 | 0.03 | 0.74 | 0.68 | 0.61 | -0.04 | 0.527 | 0.640 | 70.09 | 23.5 |
| 10.9 | -0.19 | 0.15 | -0.15 | 0.04 | 0.76 | 0.71 | 0.62 | -0.05 | 0.564 | 0.619 | 68.40 | 20.8 |
| 11.0 | -0.08 | 0.24 | -0.07 | 0.04 | 0.77 | 0.73 | 0.56 | -0.06 | 0.596 | 0.574 | 64.00 | 17.9 |
| 11.1 | 0.02 | 0.26 | 0.05 | 0.05 | 0.86 | 0.78 | 0.56 | -0.05 | 0.653 | 0.562 | 63.23 | 14.7 |
| 11.2 | 0.14 | 0.33 | 0.11 | 0.05 | 0.95 | 0.76 | 0.58 | -0.05 | 0.699 | 0.544 | 61.79 | 12.5 |
| 11.5 | -0.09 | 0.50 | 0.34 | 0.08 | 0.98 | 0.81 | 0.65 | -0.07 | 0.741 | 0.548 | 63.82 | 11.6 |
| 12.0 | -0.07 | 0.94 | 0.56 | 0.16 | 0.93 | 1.40 | 0.78 | -0.01 | 0.899 | 0.577 | 70.13 | 11.2 |
| 12.5 | 0.07 | 0.57 | 0.48 | -0.04 | 1.11 | 2.46 | 1.30 | 0.14 | 1.009 | 0.804 | 101.88 | 14.4 |
| 13.0 | -0.02 | -0.21 | 0.47 | -0.08 | 0.92 | 1.48 | 1.34 | -0.02 | 0.815 | 0.764 | 100.69 | 16.8 |
| 13.5 | 0.04 | -0.29 | -0.12 | 0.01 | 0.80 | 1.14 | 1.27 | -0.03 | 0.691 | 0.775 | 106.11 | 20.1 |
| 14.0 | 0.41 | 0.19 | 0.25 | 0.11 | 0.79 | 1.14 | 1.19 | -0.02 | 0.825 | 0.630 | 89.41 | 11.4 |
| 14.5 | 0.48 | 0.02 | 0.23 | 0.02 | 0.87 | 1.08 | 1.12 | 0.05 | 0.805 | 0.635 | 93.33 | 12.3 |
| 15.0 | 0.57 | 0.01 | 0.40 | 0.07 | 0.83 | 0.97 | 1.04 | 0.07 | 0.814 | 0.581 | 88.35 | 10.9 |
| 15.5 | 0.69 | 0.03 | 0.41 | -0.12 | 1.31 | 1.01 | 1.37 | 0.16 | 0.913 | 0.675 | 105.97 | 12.3 |
| 16.0 | 0.00 | 0.07 | 0.12 | -0.01 | 1.57 | 0.94 | 1.40 | -0.19 | 0.826 | 0.787 | 127.70 | 16.6 |
| 16.5 | -0.23 | -0.21 | -0.29 | 0.02 | 1.55 | 1.11 | 1.13 | -0.08 | 0.723 | 0.874 | 146.22 | 22.8 |
| 17.0 | -0.41 | -0.29 | -0.22 | 0.03 | 1.21 | 0.79 | 1.17 | -0.01 | 0.630 | 0.839 | 144.49 | 25.4 |
| 17.5 | -0.44 | -0.26 | -0.39 | 0.01 | 0.69 | 0.55 | 0.66 | -0.02 | 0.428 | 0.739 | 131.10 | 33.7 |
| 18.0 | -0.26 | -0.17 | -0.20 | 0.02 | 0.46 | 0.38 | 0.52 | 0.01 | 0.379 | 0.596 | 108.69 | 33.0 |
| 18.5 | -0.12 | -0.04 | -0.12 | 0.00 | 0.37 | 0.31 | 0.42 | 0.02 | 0.376 | 0.485 | 90.92 | 29.3 |
| 19.0 | -0.03 | 0.07 | -0.02 | -0.02 | 0.34 | 0.29 | 0.38 | 0.03 | 0.414 | 0.406 | 78.17 | 23.4 |
| 19.5 | 0.06 | 0.16 | 0.07 | -0.02 | 0.25 | 0.27 | 0.27 | 0.01 | 0.432 | 0.302 | 59.67 | 19.6 |
| 20.0 | 0.15 | 0.22 | 0.14 | -0.02 | 0.21 | 0.23 | 0.23 | -0.01 | 0.474 | 0.235 | 47.54 | 15.1 |
| 20.5 | 0.19 | 0.32 | 0.22 | 0.01 | 0.21 | 0.23 | 0.24 | -0.01 | 0.536 | 0.213 | 44.16 | 11.1 |
| 21.0 | 0.25 | 0.24 | 0.24 | -0.01 | 0.18 | 0.34 | 0.22 | 0.01 | 0.543 | 0.225 | 47.91 | 10.7 |
| 21.5 | 0.29 | 0.28 | 0.28 | -0.01 | 0.18 | 0.20 | 0.20 | 0.00 | 0.562 | 0.171 | 37.33 | 9.0 |
| 22.0 | 0.33 | 0.35 | 0.31 | 0.00 | 0.15 | 0.18 | 0.17 | -0.01 | 0.595 | 0.142 | 31.64 | 7.2 |
| 22.5 | 0.39 | 0.38 | 0.37 | 0.01 | 0.13 | 0.17 | 0.14 | 0.00 | 0.630 | 0.117 | 26.69 | 5.7 |

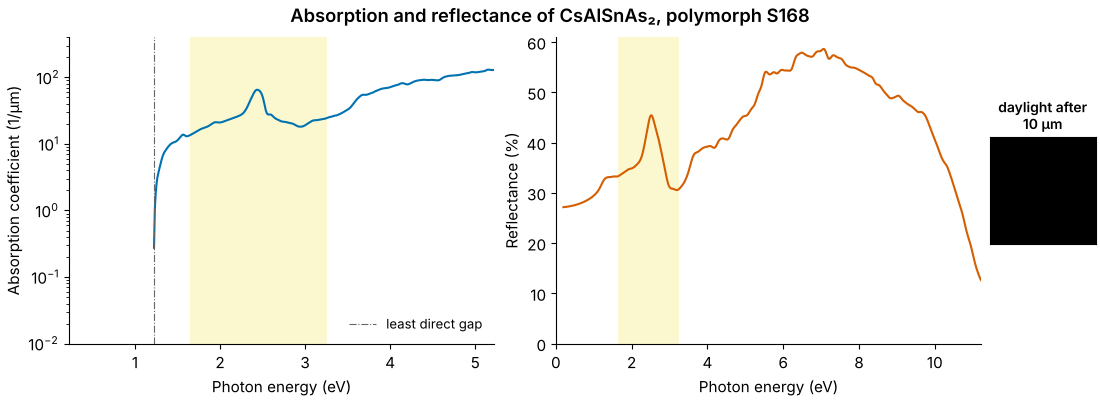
The absorption coefficient of the mean permittivity (left), and the reflectance face on as a mean over polarisations, smoothed by 0.05 eV (middle), moved up by 0.19 eV to HSE06's gap. Yellow marks the visible range. The square is the colour of daylight after 10 µm of the crystal, with no loss to reflection.

Daylight that has passed 10 µm of the crystal has the CIELAB coordinates L* 0, a* 0, b* 0, which is black. With no shift it has L* 0, a* 0, b* 0, which is black. Daylight and the eye are the CIE's standards, D65 and the observer of 1931.

These are the most prominent peaks of the mean ε₂ between bands below 11 eV, after smoothing by 0.1 eV. The shares are those of the transitions within 0.25 eV of each, by the shells on which they start and end.

| Energy (eV) | ε₂ | Largest shares |
| --- | --- | --- |
| 2.38 | 12.09 | As p → Sn p 23% and As p → As p 12% |
| 5.34 | 13.23 | As p → As p 16%, As p → Cs d 13% and As p → Sn p 12% |

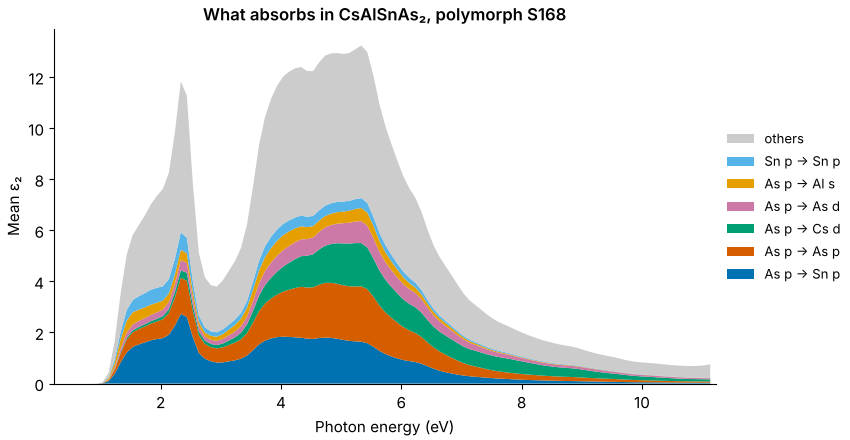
The mean ε₂, moved up by 0.19 eV to HSE06's gap, smoothed by 0.1 eV and split by the shells on which its transitions start and end. The shares are those at the coarser mesh's points, by the states' weights in the atoms' spheres.

#### Energy loss and films

A fast electron loses energy in proportion to −Im(1/ε), which peaks at a plasmon, where ε₁ passes through zero. A peak at which ε₁ stays far from zero comes from transitions between bands, and the main plasmon can lie above the range shown. Local fields, which are left out, move such peaks, and transitions above 30 eV count here only by their static part.

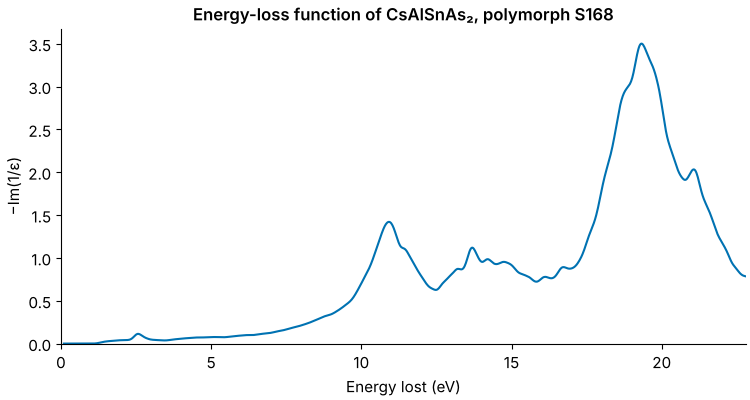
The loss function of the mean permittivity, as fast electrons would see it at small angles, moved up by 0.19 eV to HSE06's gap, smoothed by 0.1 eV.

| Peak (eV) | −Im(1/ε) | ε₁ there | ε₂ there |
| --- | --- | --- | --- |
| 10.92 | 1.42 | -0.06 | 0.69 |
| 13.70 | 1.12 | 0.11 | 0.81 |
| 19.32 | 3.50 | 0.06 | 0.27 |

A free-standing film of thickness d passes the share |(1 − r²) e^(iδ) / (1 − r² e^(2iδ))|² of the light, with r = (√ε − 1)/(√ε + 1) and δ = 2π √ε d/λ. The table gives it in %, for the mean permittivity.

| Wavelength (nm) | 50 nm | 200 nm | 1000 nm |
| --- | --- | --- | --- |
| 193 | 0.0 | 0.0 | 0.0 |
| 248 | 0.1 | 0.0 | 0.0 |
| 355 | 10.4 | 0.1 | 0.0 |
| 405 | 19.9 | 0.8 | 0.0 |
| 486 | 17.1 | 0.2 | 0.0 |
| 589 | 12.7 | 0.4 | 0.0 |
| 656 | 13.8 | 0.9 | 0.0 |
| 1064 | 29.0 | 26.1 | 87.4 |
| 1550 | 50.3 | 75.3 | 31.2 |
| 2500 | 73.1 | 30.9 | 35.6 |

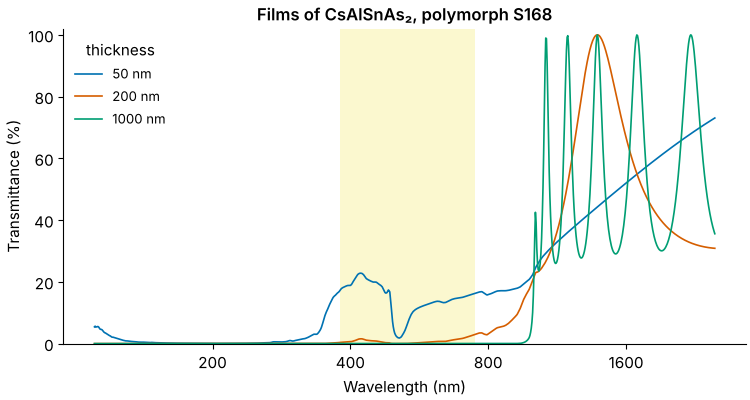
The transmittance of free-standing films of fine grains, with their interference fringes, moved up by 0.19 eV to HSE06's gap. Yellow marks the visible range.

#### Refractive index

Under the gap the principal indices are the roots of the tensor's eigenvalues, and the birefringence is the greatest less the least. The lattice's part, which lowers the index in the infrared, is left out.

| Wavelength (nm) | Least | Middle | Greatest | Mean | Birefringence |
| --- | --- | --- | --- | --- | --- |
| 1550 | 2.700 | 3.037 | 4.288 | 3.342 | 1.587 |
| 2500 | 2.677 | 3.003 | 4.082 | 3.254 | 1.405 |
| 5000 | 2.666 | 2.988 | 4.003 | 3.219 | 1.336 |

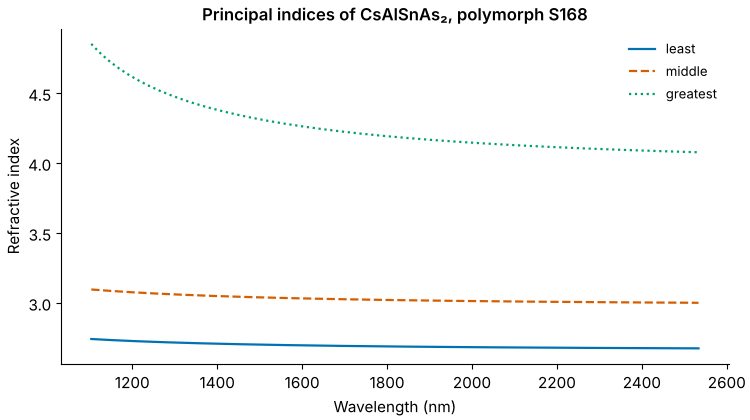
The three principal refractive indices where the crystal doesn't absorb by direct transitions, moved up by 0.19 eV to HSE06's gap. The lattice's part is left out.

Up to 0.92 eV the mean permittivity fits Sellmeier's form n² = 6.7668 + 3.8401 λ²/(λ² − 0.50770), with λ in µm, and misses by 1.2e-03 as a root mean square. From it come the group index, n − λ dn/dλ, and the dispersion of the group velocity, λ³/(2πc²) d²n/dλ². The lattice's part, which turns the dispersion negative in the infrared, is left out.

| Wavelength (nm) | Index | Group index | Dispersion (fs²/mm) |
| --- | --- | --- | --- |
| 1550 | 3.411 | 3.794 | 4157 |
| 2500 | 3.309 | 3.420 | 1642 |

#### As a solar absorber

A film of thickness d with a mirror behind it absorbs the share 1 − exp(−2αd) of each energy in the standard spectrum AM1.5G (ASTM G173, 1000 W/m²), which gives its short-circuit current J. Its dark current is taken as the emission of a perfect absorber with its gap of 1.0175 eV, without spin–orbit coupling, at 300 K: J₀ = 2πq (kT)³ (x² + 2x + 2) exp(−x)/(h³c²) = 3.60e-12 mA/cm², with q the electron's charge and x the gap over kT. So a weak edge lowers the current, and isn't allowed to raise the open-circuit voltage, V = kT ln(J/J₀ + 1)/q. The efficiency is the greatest power on the diode's curve, J × V × the fill factor, over the sunlight's. All the sunlight above the gap would give 47.3 mA/cm² and 31.6%, which is Shockley and Queisser's limit. Defects, reflection and transport are left out.

| Thickness (nm) | J (mA/cm²) | Share of the light above the gap (%) | V (V) | Fill factor | Efficiency (%) |
| --- | --- | --- | --- | --- | --- |
| 50 | 29.65 | 63 | 0.769 | 0.856 | 19.5 |
| 100 | 35.07 | 74 | 0.773 | 0.857 | 23.2 |
| 200 | 37.37 | 79 | 0.775 | 0.857 | 24.8 |
| 500 | 38.36 | 81 | 0.776 | 0.857 | 25.5 |
| 1000 | 38.66 | 82 | 0.776 | 0.857 | 25.7 |
| 2000 | 38.78 | 82 | 0.776 | 0.857 | 25.8 |
| 5000 | 38.82 | 82 | 0.776 | 0.857 | 25.8 |

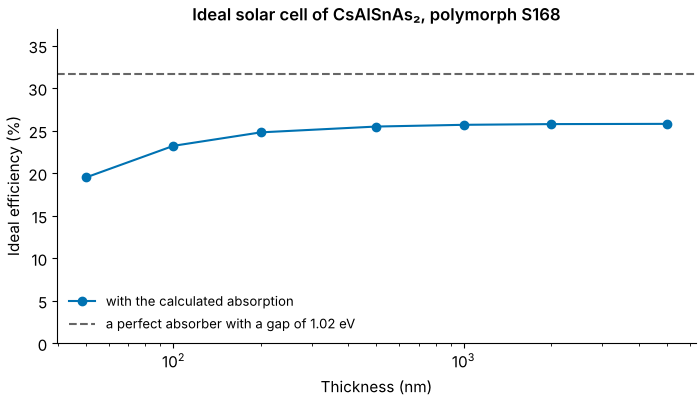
An ideal solar cell's efficiency against the film's thickness, with two passes of the light and a perfect absorber's dark current.

#### Error bars

Each value was found again from the coarser mesh's spectrum, and with the gap raised by its own error bar. Its error bar is the root of the sum of the two changes' squares. That covers the sampling of the Brillouin zone alone. The last column has each value with r²SCAN+rVV10's own gap, and so shows how much it hangs on the functional. Neither covers excitons, local fields or the lattice's motion.

|  | Finer mesh | Coarser mesh | Gap raised by its error bar | ± | With no shift |
| --- | --- | --- | --- | --- | --- |
| Mean electronic permittivity after the shift | 10.605 | 10.606 | 10.595 | 0.010 | 11.228 |
| Least principal permittivity | 7.091 | 7.100 | 7.088 | 0.010 | 7.332 |
| Greatest principal permittivity | 15.827 | 15.752 | 15.808 | 0.078 | 17.097 |
| Mean index at 1550 nm | 3.3418 | 3.3370 | 3.3397 | 0.0052 | 3.4840 |
| Birefringence at 1550 nm without local fields | 1.5871 | 1.5579 | 1.5837 | 0.0294 | 1.8411 |
| Energy at which absorption first reaches 1 per µm (eV) | 1.233 | 1.266 | 1.235 | 0.033 | 1.050 |
| Absorption 0.5 eV above the least direct gap (1/µm) | 15.38 | 15.04 | 15.41 | 0.34 | 13.61 |
| Absorption 1 eV above the least direct gap (1/µm) | 26.47 | 30.18 | 26.52 | 3.71 | 24.09 |
| Ideal solar efficiency of a 500 nm film (%) | 25.49 | 24.68 | 25.53 | 0.81 | 22.87 |
| Ideal solar efficiency of a 2 µm film (%) | 25.78 | 25.29 | 25.83 | 0.49 | 23.11 |
| Solar limit of a perfect absorber with the same gap (%) | 31.64 | 31.64 | 31.66 | 0.02 | 26.61 |
| Reflectance at 589 nm (%) | 35.38 | 35.86 | 35.35 | 0.48 | 37.67 |

The error bar of HSE06's gaps is the 0.0031 eV between its two meshes, and covers the mesh alone.

#### Limits

The least gap is 0.21 eV under the least direct one, and absorption between the two, which needs a phonon, is left out.

The shift rests on HSE06. Another hybrid can give another gap, which the error bars don't cover.

Tetrahedra give too little absorption just above a light band's edge, and that converges slowly with the mesh. So the onset may be too high, and any thin film's efficiency too low, by more than their error bars.

Local fields differ between the axes, so they can change the birefringence by far more than its error bar here. A self-consistent response to a field includes them, and this spectrum doesn't.



Further known sources of error: the limited number of empty bands.

## Carrier masses of CsAlSnAs2 (S168)

The bands are VASP's, in r²SCAN, with a Hubbard U where the polymorph has one.

The values are those of state S168, which stands for the polymorph.

### The bands

The cell, in Å, is the one relaxed in r²SCAN+rVV10, with 10 atoms. Tensors below are in its Cartesian frame, directions in square brackets are the nearest short multiples of its vectors, within 8°, and k-points are fractions of its reciprocal vectors.

```
    0.0000    -4.0325     0.0000
   -7.8177     2.0162     0.0218
    3.8288     0.0000    -9.6652
```

The density was found in r²SCAN with spin–orbit coupling, in VASP, with plane waves to 500 eV on a 7×7×3 mesh. rVV10, which serves the forces, is left out.

VASP printed these iterations, with the energy, its change and the residuals:

```
       N       E                     dE             d eps       ncg     rms          rms(c)
DAV:   1    -0.181404338896E+03   -0.18140E+03   -0.31687E+00 18024   0.173E+01    0.309E+00
DAV:   2    -0.181376658143E+03    0.27681E-01   -0.42279E-01 20944   0.708E+00    0.258E+00
DAV:   3    -0.181349549078E+03    0.27109E-01   -0.99789E-02 21800   0.275E+00    0.212E+00
DAV:   4    -0.181345076499E+03    0.44726E-02   -0.11388E-01 22720   0.271E+00    0.946E-01
DAV:   5    -0.181346803089E+03   -0.17266E-02   -0.20628E-02 20464   0.137E+00    0.496E-01
DAV:   6    -0.181346873649E+03   -0.70559E-04   -0.55042E-03 22436   0.847E-01    0.273E-01
DAV:   7    -0.181346814712E+03    0.58937E-04   -0.66479E-04 16944   0.367E-01    0.165E-01
DAV:   8    -0.181346751828E+03    0.62884E-04   -0.13630E-04 12474   0.256E-01    0.426E-02
DAV:   9    -0.181346747425E+03    0.44029E-05   -0.18202E-04 11824   0.143E-01    0.179E-02
DAV:  10    -0.181346743514E+03    0.39113E-05   -0.20399E-05  8914   0.132E-01    0.158E-02
DAV:  11    -0.181346751167E+03   -0.76529E-05   -0.16229E-05  8648   0.127E-01    0.146E-02
DAV:  12    -0.181346750487E+03    0.67928E-06   -0.16037E-05  8520   0.983E-02
   1 F= -.18134675E+03 E0= -.18134675E+03  d E =-.765435E-13  mag=    -0.0000     0.0000     0.0000
```

Transport needs the bands' slopes within a few kT of each edge, which a uniform mesh smooths over where a valley is narrow. So the levels were found on a 10×10×4 mesh, and its spacing was then halved, up to three times, wherever a band bends sharply near an edge. That gave 261 distinct k-points, 117 of them on the uniform mesh. 6 valence and 3 conduction bands come within 1.2 eV of the edges, and BoltzTraP2 fitted each by a Fourier series that reaches 134 Å in real space. The density, the levels and the fit took 10134 s on 16 CPUs (AMD EPYC).

These are the levels in eV that VASP returned at the 160 k-points that come nearest to either edge, with the nearest first. V1 is the highest valence level and C1 the lowest conduction level, and each stands for a pair of spinors.

| k | V3 | V2 | V1 | C1 | C2 | C3 |
| --- | --- | --- | --- | --- | --- | --- |
| (0, 0.35, 0.125) | 2.5137 | 2.5586 | 2.6871 | 3.6806 | 4.4902 | 4.6715 |
| (0.15, −0.1, 0.25) | 2.1042 | 2.4184 | 2.8845 | 4.6284 | 5.7353 | 5.8238 |
| (0, 0.3, 0.125) | 2.4807 | 2.5672 | 2.7139 | 3.6884 | 4.5061 | 4.7970 |
| (0.2, −0.1, 0) | 2.1522 | 2.4834 | 2.8813 | 5.1367 | 5.7003 | 5.8619 |
| (0.15, 0, 0.125) | 2.1235 | 2.5054 | 2.8792 | 4.6785 | 5.7012 | 5.8700 |
| (0.15, −0.1, 0.125) | 2.1964 | 2.4811 | 2.8784 | 5.0813 | 5.7222 | 5.9274 |
| (0.15, 0, −0.25) | 2.1385 | 2.3930 | 2.8778 | 4.8480 | 5.7102 | 5.8657 |
| (0, 0.25, 0.25) | 2.4058 | 2.5598 | 2.6961 | 3.6951 | 4.6227 | 4.7940 |
| (0, 0.2, 0.25) | 2.4630 | 2.5265 | 2.6874 | 3.6957 | 4.6521 | 4.9006 |
| (0.1, −0.05, 0.25) | 2.1647 | 2.4682 | 2.8743 | 4.4049 | 5.2549 | 5.7155 |
| (0, 0.5, 0) | 2.5134 | 2.6163 | 2.6843 | 3.6993 | 4.4403 | 4.5173 |
| (0.1, 0, −0.25) | 2.1792 | 2.4525 | 2.8714 | 4.6331 | 5.2321 | 5.7310 |
| (0.2, 0, 0) | 2.1202 | 2.4735 | 2.8682 | 5.0433 | 5.6408 | 5.8456 |
| (0.1, 0.05, −0.375) | 2.1592 | 2.3689 | 2.8681 | 4.3571 | 5.2346 | 5.6397 |
| (0, 0.45, 0) | 2.4905 | 2.6120 | 2.7149 | 3.7038 | 4.4198 | 4.5748 |
| (0.15, 0.05, −0.375) | 2.0916 | 2.2893 | 2.8625 | 4.5670 | 5.6950 | 5.8426 |
| (0, 0.4, 0.125) | 2.4512 | 2.5976 | 2.7123 | 3.7095 | 4.4791 | 4.5783 |
| (0.1, 0, 0.125) | 2.1994 | 2.5226 | 2.8606 | 4.6861 | 5.2321 | 5.7575 |
| (0.2, 0, −0.25) | 2.1135 | 2.3202 | 2.8598 | 5.0040 | 5.5525 | 5.7955 |
| (0.05, 0.05, −0.375) | 2.3562 | 2.4783 | 2.8593 | 4.1294 | 4.8478 | 5.2790 |
| (0.15, −0.1, −0.25) | 2.0824 | 2.4365 | 2.8589 | 4.4263 | 5.7028 | 5.8376 |
| (0, 0.1, −0.375) | 2.3806 | 2.5736 | 2.8582 | 4.1599 | 4.6709 | 5.1522 |
| (0.1, 0.1, −0.375) | 2.1617 | 2.3608 | 2.8562 | 4.5762 | 5.1847 | 5.6420 |
| (0.1, 0.05, 0.125) | 2.1742 | 2.5201 | 2.8555 | 4.4556 | 5.2183 | 5.7134 |
| (0.05, 0.1, −0.375) | 2.3556 | 2.4681 | 2.8550 | 4.3360 | 4.7941 | 5.2921 |
| (0, 0.2, 0.5) | 2.3314 | 2.5689 | 2.8527 | 4.1051 | 4.6141 | 5.0038 |
| (0, 0.1, 0.375) | 2.4609 | 2.5149 | 2.6759 | 3.7198 | 4.7960 | 4.9536 |
| (0.05, 0, 0.25) | 2.3772 | 2.5183 | 2.8508 | 4.1697 | 4.8452 | 5.3462 |
| (0.05, 0, −0.25) | 2.3709 | 2.5121 | 2.8504 | 4.3889 | 4.8273 | 5.3837 |
| (0.1, 0.15, 0.5) | 2.1606 | 2.2909 | 2.8501 | 4.2910 | 5.1789 | 5.5153 |
| (0.05, 0.15, 0.5) | 2.3011 | 2.4638 | 2.8499 | 4.0826 | 4.7990 | 5.1459 |
| (0.1, −0.05, 0.125) | 2.2290 | 2.5115 | 2.8494 | 4.9164 | 5.2325 | 5.7624 |
| (0.2, −0.1, 0.25) | 2.0524 | 2.3654 | 2.8489 | 4.6302 | 5.3876 | 5.8893 |
| (0, 0.05, −0.375) | 2.3850 | 2.5822 | 2.8477 | 3.9726 | 4.7241 | 5.1285 |
| (0.05, 0.2, 0.5) | 2.3129 | 2.4567 | 2.8474 | 4.2728 | 4.7283 | 5.1488 |
| (0.05, 0.4, −0.125) | 2.2998 | 2.4893 | 2.8458 | 4.0523 | 4.5451 | 4.9679 |
| (0, 0, 0.25) | 2.4090 | 2.5898 | 2.8457 | 4.2091 | 4.6858 | 5.2351 |
| (0, 0.15, 0.375) | 2.3654 | 2.5634 | 2.7059 | 3.7269 | 4.7656 | 4.8907 |
| (0.05, 0.3, 0.375) | 2.2632 | 2.4660 | 2.8440 | 4.1847 | 4.6473 | 5.0051 |
| (0.1, 0.4, 0.25) | 2.1827 | 2.2994 | 2.8435 | 4.2332 | 5.0361 | 5.3449 |
| (0, 0.45, −0.125) | 2.3171 | 2.5981 | 2.8434 | 3.9203 | 4.3629 | 4.7590 |
| (0, 0.3, 0.375) | 2.2807 | 2.5736 | 2.8430 | 4.0337 | 4.5293 | 4.8405 |
| (0.15, 0, −0.375) | 2.0866 | 2.3151 | 2.8423 | 4.3793 | 5.7158 | 5.8227 |
| (0, 0.4, 0) | 2.4417 | 2.6073 | 2.7701 | 3.7299 | 4.4086 | 4.6878 |
| (0, 0.15, 0.5) | 2.3267 | 2.5773 | 2.8415 | 3.9355 | 4.6903 | 4.9996 |
| (0, 0.5, 0.25) | 2.3197 | 2.5724 | 2.8400 | 4.2051 | 4.3471 | 4.8927 |
| (0.1, 0.05, −0.25) | 2.1988 | 2.4345 | 2.8400 | 4.8726 | 5.1984 | 5.7303 |
| (0.1, 0.2, 0.5) | 2.1530 | 2.3095 | 2.8399 | 4.4940 | 5.1231 | 5.5225 |
| (0, 0, 0.5) | 2.4878 | 2.4970 | 2.6715 | 3.7317 | 4.8609 | 4.9626 |
| (0.1, 0, 0.25) | 2.1600 | 2.4780 | 2.8384 | 4.2068 | 5.2642 | 5.6661 |
| (0.2, 0.1, 0) | 2.0533 | 2.4297 | 2.8383 | 4.7505 | 5.4970 | 6.0136 |
| (0, 0.05, 0.25) | 2.4098 | 2.5951 | 2.8381 | 4.0056 | 4.6972 | 5.1820 |
| (0.1, 0.25, 0.375) | 2.1567 | 2.2666 | 2.8380 | 4.1961 | 5.1176 | 5.3929 |
| (0, 0.4, −0.125) | 2.2978 | 2.5906 | 2.8375 | 4.0511 | 4.3670 | 4.8938 |
| (0.1, 0.3, 0.375) | 2.1445 | 2.2980 | 2.8374 | 4.3768 | 5.0700 | 5.4175 |
| (0, 0.4, 0.25) | 2.2675 | 2.5863 | 2.8364 | 3.9399 | 4.4356 | 4.7089 |
| (0.1, 0.4, −0.125) | 2.2443 | 2.3433 | 2.8364 | 4.0906 | 5.0325 | 5.3127 |
| (0.1, 0, −0.375) | 2.1623 | 2.3875 | 2.8362 | 4.1758 | 5.2796 | 5.6258 |
| (0.05, 0.25, 0.375) | 2.2460 | 2.4686 | 2.8353 | 4.0178 | 4.7201 | 4.9929 |
| (0.05, 0.45, −0.125) | 2.3222 | 2.4976 | 2.8352 | 3.9290 | 4.5511 | 4.8601 |
| (0.05, 0.3, 0.125) | 2.4346 | 2.5615 | 2.6469 | 3.7363 | 4.6620 | 4.8886 |
| (0, 0.3, 0.25) | 2.3346 | 2.5854 | 2.7450 | 3.7395 | 4.5821 | 4.7097 |
| (0.1, 0.35, 0.25) | 2.1902 | 2.2859 | 2.8319 | 4.0790 | 5.0679 | 5.3004 |
| (0.1, 0.1, 0.125) | 2.1646 | 2.5039 | 2.8312 | 4.2449 | 5.1952 | 5.6221 |
| (0.1, 0.2, 0) | 2.1923 | 2.4347 | 2.8309 | 4.3195 | 5.1137 | 5.5442 |
| (0, 0.25, 0.5) | 2.3574 | 2.5581 | 2.8307 | 4.2947 | 4.5440 | 5.0225 |
| (0.05, 0.1, 0.125) | 2.3637 | 2.5333 | 2.8307 | 4.2194 | 4.7761 | 5.3364 |
| (0.05, 0.35, 0.125) | 2.4210 | 2.5492 | 2.6721 | 3.7408 | 4.6463 | 4.7938 |
| (0, 0.15, −0.375) | 2.3898 | 2.5625 | 2.8297 | 4.3690 | 4.6152 | 5.1712 |
| (0.05, 0.45, 0) | 2.4264 | 2.5909 | 2.6804 | 3.7429 | 4.5979 | 4.7241 |
| (0, 0.15, 0.25) | 2.4325 | 2.5690 | 2.7251 | 3.7443 | 4.6770 | 5.0077 |
| (0, 0.15, 0.125) | 2.3806 | 2.6010 | 2.8268 | 4.0497 | 4.6015 | 5.1595 |
| (0.15, 0.25, 0.375) | 2.0661 | 2.1908 | 2.8267 | 4.3439 | 5.6726 | 5.8210 |
| (0, 0.3, 0) | 2.3353 | 2.5987 | 2.8263 | 3.9355 | 4.4454 | 4.9646 |
| (0.1, 0, −0.125) | 2.2573 | 2.4909 | 2.8258 | 5.1145 | 5.2209 | 5.7591 |
| (0.05, 0.05, 0.125) | 2.3617 | 2.5438 | 2.8238 | 4.4463 | 4.7989 | 5.3985 |
| (0, 0.25, 0.375) | 2.2704 | 2.5800 | 2.8224 | 3.8856 | 4.6146 | 4.8358 |
| (0.05, 0.35, 0.25) | 2.2550 | 2.4816 | 2.8223 | 3.9331 | 4.6334 | 4.8612 |
| (0, 0.25, 0.125) | 2.4106 | 2.5890 | 2.7674 | 3.7492 | 4.5331 | 4.9285 |
| (0.1, 0.1, 0) | 2.2184 | 2.4949 | 2.8220 | 4.7576 | 5.1833 | 5.7350 |
| (0.3, −0.2, 0) | 1.8070 | 2.2811 | 2.8220 | 4.9911 | 5.2000 | 5.4286 |
| (0.1, 0, 0) | 2.2736 | 2.5131 | 2.8213 | 5.1318 | 5.2402 | 5.7616 |
| (0, 0.05, 0.5) | 2.4069 | 2.5614 | 2.7072 | 3.7507 | 4.8295 | 4.9767 |
| (0.1, 0.1, 0.5) | 2.1708 | 2.2986 | 2.8203 | 4.1281 | 5.2402 | 5.5138 |
| (0, 0.05, −0.25) | 2.4079 | 2.5799 | 2.8194 | 4.4316 | 4.6615 | 5.2710 |
| (0.05, 0.05, −0.25) | 2.3668 | 2.5030 | 2.8190 | 4.6197 | 4.7984 | 5.4054 |
| (0.05, 0.2, 0.25) | 2.4206 | 2.4873 | 2.6373 | 3.7528 | 4.7873 | 4.9972 |
| (0, 0.5, 0.125) | 2.3489 | 2.6033 | 2.8184 | 3.8269 | 4.3844 | 4.6482 |
| (0, 0.05, 0.375) | 2.4435 | 2.5575 | 2.7069 | 3.7538 | 4.7931 | 5.0257 |
| (0.05, 0.15, −0.375) | 2.3671 | 2.4610 | 2.8174 | 4.5574 | 4.7401 | 5.3041 |
| (0.15, 0.1, 0.5) | 2.0958 | 2.2116 | 2.8173 | 4.3016 | 5.6777 | 5.8286 |
| (0, 0.1, 0.125) | 2.3950 | 2.6015 | 2.8172 | 4.2651 | 4.6312 | 5.2371 |
| (0.05, 0.15, 0.125) | 2.3679 | 2.5184 | 2.8160 | 4.0210 | 4.7457 | 5.2423 |
| (0.05, 0, −0.375) | 2.3687 | 2.4887 | 2.8143 | 3.9661 | 4.8935 | 5.2507 |
| (0, 0.35, 0) | 2.3859 | 2.6031 | 2.8125 | 3.8028 | 4.4188 | 4.8234 |
| (0, 0.45, 0.125) | 2.3933 | 2.6052 | 2.7686 | 3.7598 | 4.4325 | 4.5776 |
| (0.1, 0.45, 0.125) | 2.2251 | 2.3749 | 2.8115 | 3.9639 | 5.0449 | 5.2489 |
| (0, 0.2, 0.125) | 2.3758 | 2.5975 | 2.8107 | 3.8716 | 4.5669 | 5.0532 |
| (0.05, 0.05, 0.25) | 2.3856 | 2.5192 | 2.8104 | 3.9876 | 4.8483 | 5.2827 |
| (0.2, 0.1, −0.25) | 2.1541 | 2.2600 | 2.8102 | 5.3122 | 5.6325 | 5.8472 |
| (0.05, 0.1, 0.5) | 2.3138 | 2.4718 | 2.8088 | 3.9362 | 4.8704 | 5.1451 |
| (0.05, 0.4, 0) | 2.4158 | 2.5533 | 2.7333 | 3.7643 | 4.5864 | 4.7964 |
| (0.1, 0.4, −0.25) | 2.1855 | 2.3414 | 2.8068 | 4.6058 | 5.0228 | 5.4876 |
| (0.2, 0.4, 0.25) | 2.0302 | 2.1365 | 2.8057 | 4.5439 | 5.8586 | 6.0492 |
| (0.15, 0.1, 0.125) | 2.0957 | 2.4857 | 2.8050 | 4.2802 | 5.5829 | 5.9077 |
| (0.1, 0.2, 0.375) | 2.1761 | 2.2599 | 2.8043 | 4.0544 | 5.1759 | 5.3839 |
| (0.15, 0.4, −0.125) | 2.1327 | 2.3044 | 2.8036 | 4.0961 | 5.6527 | 5.8152 |
| (0.2, 0.2, 0.5) | 2.0015 | 2.1347 | 2.8031 | 4.8100 | 5.7212 | 5.8782 |
| (0.3, 0.1, −0.25) | 1.7222 | 2.1383 | 2.8027 | 5.1698 | 5.3012 | 5.4979 |
| (0.05, 0, 0.125) | 2.3588 | 2.5445 | 2.8023 | 4.6766 | 4.8119 | 5.4343 |
| (0.05, 0.25, 0.25) | 2.3551 | 2.4863 | 2.7001 | 3.7702 | 4.7510 | 4.9117 |
| (0, 0.35, 0.25) | 2.2839 | 2.5895 | 2.7998 | 3.8247 | 4.5128 | 4.6821 |
| (0.05, 0.45, 0.125) | 2.3525 | 2.5058 | 2.7980 | 3.8394 | 4.5787 | 4.7838 |
| (0.2, 0.1, 0.5) | 2.0685 | 2.1239 | 2.7969 | 4.4430 | 5.5243 | 5.9179 |
| (0.15, 0, 0.25) | 2.0852 | 2.4463 | 2.7965 | 4.2543 | 5.6490 | 5.8745 |
| (0.05, 0.25, 0.125) | 2.4217 | 2.5198 | 2.7098 | 3.7756 | 4.6839 | 5.0055 |
| (0.05, 0.4, 0.125) | 2.3890 | 2.5197 | 2.7399 | 3.7774 | 4.6195 | 4.7538 |
| (0.1, 0.1, −0.25) | 2.2175 | 2.4201 | 2.7936 | 5.0893 | 5.1658 | 5.7292 |
| (0.3, 0.2, −0.25) | 1.7166 | 2.0315 | 2.7936 | 5.0974 | 5.4956 | 5.5837 |
| (0.05, 0.2, 0.375) | 2.2617 | 2.4725 | 2.7926 | 3.8896 | 4.7974 | 5.0025 |
| (0.3, 0, 0) | 1.7559 | 2.2426 | 2.7924 | 4.9594 | 5.2735 | 5.4321 |
| (0.1, 0.3, 0) | 2.2395 | 2.4343 | 2.7916 | 3.9854 | 5.0676 | 5.3344 |
| (0, 0.3, 0.5) | 2.3973 | 2.5472 | 2.7915 | 4.4205 | 4.5307 | 5.0800 |
| (0, 0.1, 0.25) | 2.4133 | 2.5918 | 2.7912 | 3.8469 | 4.6935 | 5.1046 |
| (0, 0.2, 0.375) | 2.2976 | 2.5805 | 2.7707 | 3.7804 | 4.6987 | 4.8529 |
| (0.05, 0.15, 0.25) | 2.4297 | 2.4999 | 2.6501 | 3.7806 | 4.8159 | 5.0971 |
| (0.1, 0.3, 0.25) | 2.1936 | 2.3003 | 2.7908 | 3.9632 | 5.1119 | 5.2763 |
| (0, 0.05, 0.125) | 2.4018 | 2.5979 | 2.7900 | 4.4919 | 4.6518 | 5.2888 |
| (0.15, 0.3, 0.25) | 2.1207 | 2.2229 | 2.7899 | 4.0760 | 5.6829 | 5.7727 |
| (0.3, 0, −0.25) | 1.7389 | 2.2142 | 2.7891 | 5.0240 | 5.2580 | 5.3203 |
| (0, 0, 0.375) | 2.4044 | 2.5829 | 2.7881 | 3.8351 | 4.7669 | 5.0871 |
| (0, 0.1, 0.5) | 2.3500 | 2.5794 | 2.7863 | 3.8152 | 4.7650 | 4.9932 |
| (0.05, 0.35, 0) | 2.3926 | 2.5211 | 2.7861 | 3.8215 | 4.5884 | 4.9052 |
| (0.2, 0.3, −0.25) | 2.0808 | 2.1413 | 2.7854 | 4.9926 | 5.7794 | 6.0359 |
| (0.05, 0.1, 0.375) | 2.3951 | 2.4792 | 2.6322 | 3.7861 | 4.9190 | 5.0752 |
| (0.1, 0.15, 0.125) | 2.1946 | 2.4832 | 2.7846 | 4.0698 | 5.1684 | 5.5123 |
| (0, 0.2, 0) | 2.3239 | 2.5897 | 2.7840 | 4.3327 | 4.5291 | 5.1969 |
| (0.2, 0.2, 0) | 2.0143 | 2.3676 | 2.7839 | 4.3560 | 5.5612 | 6.1119 |
| (0, 0.2, −0.375) | 2.4120 | 2.5516 | 2.7801 | 4.5065 | 4.6171 | 5.2092 |
| (0.05, 0.2, 0.125) | 2.3873 | 2.5088 | 2.7745 | 3.8698 | 4.7132 | 5.1276 |
| (0.2, 0.2, −0.25) | 2.1400 | 2.1918 | 2.7744 | 5.3255 | 5.7143 | 5.9508 |
| (0, 0.1, −0.25) | 2.4090 | 2.5683 | 2.7728 | 4.5899 | 4.6760 | 5.3101 |
| (0.05, 0, −0.125) | 2.3558 | 2.5358 | 2.7723 | 4.7905 | 4.9004 | 5.4671 |
| (0.05, 0.3, 0.25) | 2.2940 | 2.4836 | 2.7715 | 3.8316 | 4.6982 | 4.8631 |
| (0.05, 0.05, 0.375) | 2.4241 | 2.5003 | 2.6198 | 3.8012 | 4.9362 | 5.1383 |
| (0.2, 0.3, 0.25) | 2.0374 | 2.1680 | 2.7686 | 4.1871 | 5.8099 | 5.9850 |
| (0, 0.4, −0.25) | 2.3861 | 2.5520 | 2.7676 | 4.3246 | 4.5263 | 5.1538 |
| (0.05, 0, 0.5) | 2.4116 | 2.4906 | 2.6204 | 3.8065 | 4.9815 | 5.1239 |
| (0.1, 0.4, 0.125) | 2.2067 | 2.4171 | 2.7634 | 3.8779 | 5.0698 | 5.2073 |
| (0.1, 0.45, 0) | 2.1984 | 2.5571 | 2.6629 | 3.8090 | 5.0735 | 5.1679 |
| (0.3, 0.3, 0.5) | 1.7162 | 1.8821 | 2.7619 | 5.2603 | 5.5871 | 5.6928 |
| (0.15, 0.4, 0.125) | 2.1125 | 2.3399 | 2.7616 | 3.9787 | 5.6748 | 5.7790 |
| (0.1, 0.05, 0.25) | 2.1742 | 2.4830 | 2.7607 | 4.0520 | 5.2602 | 5.5840 |
| (0.3, 0.3, −0.25) | 1.7073 | 1.9600 | 2.7592 | 4.8189 | 5.5886 | 5.6354 |
| (0.05, 0.15, 0.375) | 2.3150 | 2.4760 | 2.7163 | 3.8130 | 4.8690 | 5.0292 |
| (0.1, 0.3, 0.5) | 2.1445 | 2.3963 | 2.7563 | 4.9230 | 5.0569 | 5.5783 |
| (0, 0, 0.125) | 2.3991 | 2.5891 | 2.7544 | 4.6359 | 4.7221 | 5.3385 |
| (0.15, 0.05, 0.5) | 2.1210 | 2.2456 | 2.7536 | 4.1781 | 5.6799 | 5.8455 |
| (0.1, −0.05, 0.375) | 2.1756 | 2.4137 | 2.7534 | 4.0443 | 5.3145 | 5.5898 |
| (0.3, 0.2, 0.5) | 1.6686 | 1.9850 | 2.7497 | 4.9908 | 5.4265 | 5.6299 |

BoltzTraP2 returned 2.8944 eV for the valence band's top and 3.6770 eV for the conduction band's bottom. Their difference is a gap of 0.783 eV, against 0.837 eV in the run that relaxed the cell, which had rVV10 and other settings, and no spin–orbit coupling. A semilocal gap is too narrow, and a hybrid functional widens it by mixing in exact exchange. In separate runs in our DFT code, the dielectric-dependent hybrid of r²SCAN made this state's gap 0.445 eV wider than r²SCAN did, so for transport the two sides were moved that much further apart. That matters only for carriers that heat excites across it, and leaves the masses as they are.

A series can swing between its points, so 40 further k-points beside the edges were calculated and kept out of the fit:

| k | V1 calculated | V1 fitted | C1 calculated | C1 fitted |
| --- | --- | --- | --- | --- |
| (−0.003, 0, −0.482) | 2.6734 | 2.6737 | 3.7334 | 3.7335 |
| (0.016, −0.032, −0.487) | 2.6656 | 2.6645 | 3.7403 | 3.7400 |
| (0.01, 0.038, 0.452) | 2.6691 | 2.6671 | 3.7324 | 3.7317 |
| (0.041, −0.028, 0.412) | 2.7340 | 2.7329 | 3.8406 | 3.8413 |
| (−0.003, 0.2, 0.268) | 2.6838 | 2.6826 | 3.6948 | 3.6956 |
| (0.016, 0.168, 0.263) | 2.6834 | 2.6838 | 3.7136 | 3.7140 |
| (0.01, 0.238, 0.202) | 2.6898 | 2.6944 | 3.6896 | 3.6872 |
| (0.041, 0.172, 0.162) | 2.7698 | 2.7659 | 3.8504 | 3.8485 |
| (−0.003, 0.2, −0.482) | 2.8506 | 2.8506 | 4.1632 | 4.1650 |
| (0.016, 0.168, −0.487) | 2.8548 | 2.8548 | 4.0675 | 4.0688 |
| (0.01, 0.238, 0.452) | 2.8482 | 2.8484 | 4.0987 | 4.1007 |
| (0.041, 0.172, 0.412) | 2.7965 | 2.7979 | 3.8782 | 3.8779 |
| (−0.003, 0.3, 0.268) | 2.7641 | 2.7644 | 3.7642 | 3.7647 |
| (0.016, 0.268, 0.263) | 2.7299 | 2.7302 | 3.7330 | 3.7331 |
| (0.01, 0.338, 0.202) | 2.7380 | 2.7329 | 3.7335 | 3.7333 |
| (0.041, 0.272, 0.162) | 2.6531 | 2.6630 | 3.7207 | 3.7194 |
| (−0.003, 0.4, 0.018) | 2.7469 | 2.7499 | 3.7111 | 3.7106 |
| (0.016, 0.368, 0.013) | 2.7768 | 2.7763 | 3.7439 | 3.7441 |
| (0.01, 0.438, −0.048) | 2.7878 | 2.7787 | 3.7596 | 3.7583 |
| (0.041, 0.372, −0.088) | 2.8402 | 2.8433 | 3.9996 | 3.9991 |
| (−0.003, −0.5, 0.018) | 2.6904 | 2.6884 | 3.7016 | 3.7012 |
| (0.016, 0.468, 0.013) | 2.6817 | 2.6871 | 3.7033 | 3.7028 |
| (0.01, −0.462, −0.048) | 2.6872 | 2.6963 | 3.7012 | 3.7001 |
| (0.041, 0.472, −0.088) | 2.7879 | 2.7771 | 3.8040 | 3.8022 |
| (0.097, 0, −0.232) | 2.8647 | 2.8648 | 4.6948 | 4.6958 |
| (0.116, −0.032, −0.237) | 2.8823 | 2.8823 | 4.6092 | 4.6100 |
| (0.11, 0.038, −0.298) | 2.8690 | 2.8691 | 4.6560 | 4.6546 |
| (0.141, −0.028, −0.338) | 2.8501 | 2.8511 | 4.3626 | 4.3627 |
| (0.197, 0, 0.018) | 2.8699 | 2.8721 | 5.0067 | 4.9998 |
| (0.216, −0.032, 0.013) | 2.8703 | 2.8741 | 5.0445 | 5.0446 |
| (0.21, 0.038, −0.048) | 2.8531 | 2.8464 | 5.0658 | 5.0856 |
| (0.241, −0.028, −0.088) | 2.8565 | 2.8506 | 5.0945 | 5.1343 |
| (0.197, 0, −0.232) | 2.8613 | 2.8614 | 5.0505 | 5.0497 |
| (0.216, −0.032, −0.237) | 2.8570 | 2.8589 | 4.9655 | 4.9606 |
| (0.21, 0.038, −0.298) | 2.8413 | 2.8427 | 5.0108 | 5.0168 |
| (0.241, −0.028, −0.338) | 2.8010 | 2.7901 | 4.7157 | 4.7193 |
| (0.197, −0.1, 0.018) | 2.8817 | 2.8816 | 5.1407 | 5.1394 |
| (0.216, −0.132, 0.013) | 2.8769 | 2.8782 | 5.1043 | 5.1120 |
| (0.21, −0.062, −0.048) | 2.8756 | 2.8758 | 5.1266 | 5.1370 |
| (0.241, −0.128, −0.088) | 2.8605 | 2.8740 | 5.0122 | 5.0135 |

Over all the bands, weighted by how near each level is to its edge, the root mean square miss is 3.7 meV. The series overshoots the calculated edges by 10 meV at most.

### Valleys and band edges

A valley is a minimum of a band's distance from the gap. Minima with a barrier of under 15 meV between them count as one valley, which is placed at a point of symmetry if it holds one, and its depth is that of its lowest point. These lie within 0.3 eV of their edge. Copies are those that symmetry makes, less any that are joined in that way, and more copies or bands hold more carriers at the same energy.

| Carriers | k | Depth (eV) | Copies | Bands |
| --- | --- | --- | --- | --- |
| holes | (−0.177, 0.083, −0.146) | 0.000 | 2 | 1 |
| holes | (0, 0.5, 0) | 0.278 | 1 | 1 |
| holes | (0, 0.5, 0.5) | 0.287 | 1 | 1 |
| electrons | (0, 0.292, 0.167) | 0.000 | 2 | 1 |

The highest valence band is 0.54 eV wide among the calculated points, and the lowest conduction band 1.81 eV.

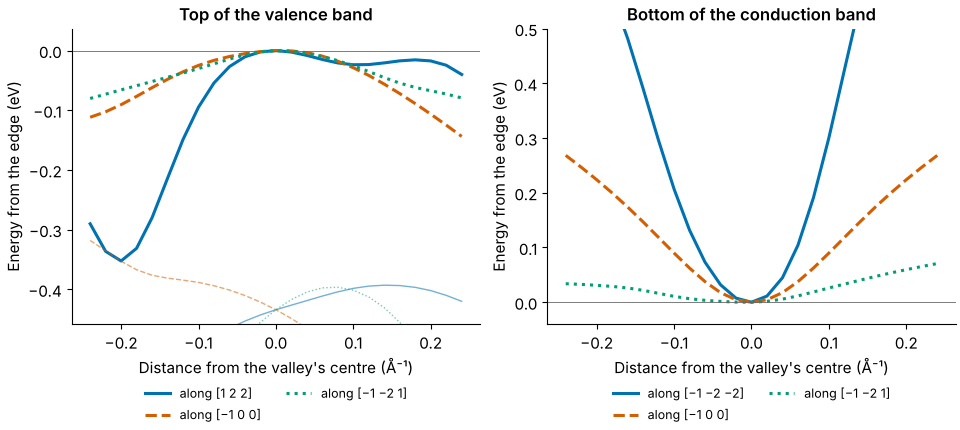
The interpolated bands of CsAlSnAs2 (S168) near each edge, in r²SCAN with spin–orbit coupling, along the three principal axes of that side's conductivity. Thick lines are the band at the edge, and thin ones any of the next three that come into view. The two panels have their own scales.

The band at the holes' edge, in eV from that edge, through k = (−0.177, 0.083, −0.146):

| Distance (Å⁻¹) | Along [1 2 2] | Along [−1 0 0] | Along [−1 −2 1] |
| --- | --- | --- | --- |
| −0.24 | −0.2902 | −0.1118 | −0.0803 |
| −0.22 | −0.3364 | −0.1026 | −0.0731 |
| −0.20 | −0.3525 | −0.0907 | −0.0659 |
| −0.18 | −0.3313 | −0.0768 | −0.0589 |
| −0.16 | −0.2800 | −0.0622 | −0.0519 |
| −0.14 | −0.2140 | −0.0482 | −0.0448 |
| −0.12 | −0.1490 | −0.0356 | −0.0377 |
| −0.10 | −0.0948 | −0.0249 | −0.0302 |
| −0.08 | −0.0543 | −0.0164 | −0.0223 |
| −0.06 | −0.0269 | −0.0100 | −0.0143 |
| −0.04 | −0.0105 | −0.0052 | −0.0073 |
| −0.02 | −0.0023 | −0.0018 | −0.0022 |
| 0.00 | −0.0001 | −0.0001 | −0.0001 |
| 0.02 | −0.0026 | −0.0006 | −0.0011 |
| 0.04 | −0.0082 | −0.0036 | −0.0048 |
| 0.06 | −0.0150 | −0.0094 | −0.0102 |
| 0.08 | −0.0208 | −0.0179 | −0.0170 |
| 0.10 | −0.0238 | −0.0288 | −0.0255 |
| 0.12 | −0.0235 | −0.0417 | −0.0352 |
| 0.14 | −0.0207 | −0.0563 | −0.0454 |
| 0.16 | −0.0173 | −0.0721 | −0.0546 |
| 0.18 | −0.0156 | −0.0889 | −0.0618 |
| 0.20 | −0.0174 | −0.1065 | −0.0674 |
| 0.22 | −0.0246 | −0.1249 | −0.0728 |
| 0.24 | −0.0401 | −0.1439 | −0.0794 |

Its rise is its mean move away from the gap at ±0.04 Å⁻¹, and a parabola has m/mₑ = 3.81 eV Å² × k² over that rise. These masses are the fitted series' at this one point, and the next section's average over all the warm carriers.

| Along | Rise (meV) | Mass (mₑ) |
| --- | --- | --- |
| [1 2 2] | 9.25 | 0.66 |
| [−1 0 0] | 4.30 | 1.4 |
| [−1 −2 1] | 5.95 | 1.0 |

The band at the electrons' edge, in eV from that edge, through k = (0, 0.292, 0.167):

| Distance (Å⁻¹) | Along [−1 −2 −2] | Along [−1 0 0] | Along [−1 −2 1] |
| --- | --- | --- | --- |
| −0.24 | 0.6614 | 0.2684 | 0.0338 |
| −0.22 | 0.6511 | 0.2467 | 0.0326 |
| −0.20 | 0.6183 | 0.2239 | 0.0309 |
| −0.18 | 0.5608 | 0.1997 | 0.0289 |
| −0.16 | 0.4821 | 0.1739 | 0.0260 |
| −0.14 | 0.3903 | 0.1467 | 0.0217 |
| −0.12 | 0.2953 | 0.1183 | 0.0162 |
| −0.10 | 0.2067 | 0.0898 | 0.0107 |
| −0.08 | 0.1316 | 0.0624 | 0.0064 |
| −0.06 | 0.0731 | 0.0376 | 0.0035 |
| −0.04 | 0.0319 | 0.0175 | 0.0015 |
| −0.02 | 0.0075 | 0.0045 | 0.0002 |
| 0.00 | 0.0000 | 0.0000 | 0.0000 |
| 0.02 | 0.0112 | 0.0045 | 0.0016 |
| 0.04 | 0.0447 | 0.0175 | 0.0056 |
| 0.06 | 0.1041 | 0.0376 | 0.0116 |
| 0.08 | 0.1908 | 0.0624 | 0.0187 |
| 0.10 | 0.3006 | 0.0898 | 0.0260 |
| 0.12 | 0.4242 | 0.1183 | 0.0331 |
| 0.14 | 0.5470 | 0.1466 | 0.0402 |
| 0.16 | 0.6532 | 0.1739 | 0.0470 |
| 0.18 | 0.7336 | 0.1997 | 0.0535 |
| 0.20 | 0.7894 | 0.2239 | 0.0595 |
| 0.22 | 0.8261 | 0.2467 | 0.0653 |
| 0.24 | 0.8496 | 0.2683 | 0.0707 |

Its rises and masses are found in the same way. A rise that is smaller than the fit's miss gives only a rough mass.

| Along | Rise (meV) | Mass (mₑ) |
| --- | --- | --- |
| [−1 −2 −2] | 38.30 | 0.16 |
| [−1 0 0] | 17.50 | 0.35 |
| [−1 −2 1] | 3.55 | 1.7 |

### Effective masses

The mass that counts for conduction averages over every valley and band that the carriers occupy. With one time τ between collisions, σ = ne²τ/m, so the calculated σ/τ and n give the tensor 1/m without any knowledge of τ.

For holes at 300 K, BoltzTraP2 returned these densities and conductivities, with σ/τ in 10¹⁶ S/(m s):

| Fermi level into the band (eV) | Holes per cm³ | xx | xy | xz | yy | yz | zz |
| --- | --- | --- | --- | --- | --- | --- | --- |
| −0.250 | 1.38×10¹⁶ | 0.0267 | 0.0000 | 0.0289 | 0.0165 | 0.0000 | 0.0721 |
| −0.230 | 3.00×10¹⁶ | 0.0578 | 0.0000 | 0.0627 | 0.0357 | 0.0000 | 0.1564 |
| −0.210 | 6.50×10¹⁶ | 0.1253 | 0.0000 | 0.1358 | 0.0773 | 0.0000 | 0.3389 |
| −0.190 | 1.41×10¹⁷ | 0.2716 | 0.0000 | 0.2944 | 0.1675 | 0.0000 | 0.7346 |
| −0.170 | 3.05×10¹⁷ | 0.5885 | 0.0000 | 0.6380 | 0.3631 | 0.0000 | 1.5920 |
| −0.150 | 6.61×10¹⁷ | 1.2749 | 0.0000 | 1.3825 | 0.7865 | 0.0000 | 3.4497 |
| −0.130 | 1.43×10¹⁸ | 2.7599 | 0.0000 | 2.9944 | 1.7027 | 0.0000 | 7.4716 |
| −0.110 | 3.10×10¹⁸ | 5.9657 | −0.0001 | 6.4798 | 3.6806 | 0.0001 | 16.1676 |
| −0.090 | 6.69×10¹⁸ | 12.8532 | −0.0002 | 13.9946 | 7.9303 | 0.0002 | 34.9146 |
| −0.070 | 1.44×10¹⁹ | 27.5035 | −0.0003 | 30.0990 | 16.9714 | 0.0005 | 75.0801 |
| −0.050 | 3.05×10¹⁹ | 58.0296 | −0.0006 | 64.1784 | 35.8184 | 0.0010 | 160.0390 |
| −0.030 | 6.34×10¹⁹ | 119.1290 | −0.0010 | 134.5060 | 73.5890 | 0.0022 | 335.2550 |

Between those rows, the 1.0×10¹⁷ holes per cm³ of a net doping of 10¹⁷ have this σ/τ, in the same unit:

```
    0.1928     0.0000     0.2090
    0.0000     0.1189     0.0000
    0.2090     0.0000     0.5215
```

Dividing by ne²/mₑ = 0.2818, also in that unit, gives 1/m in 1/mₑ:

```
    0.684     0.000     0.742
    0.000     0.422     0.000
    0.742     0.000     1.850
```

Its principal masses are 0.45 along [−1 −2 −2], 2.4 along [−1 0 0] and 3.1 along [−1 −2 1]. The conductivity mass of grains side by side is their harmonic mean, 1.01 mₑ. The Fermi level lies 0.199 eV from the edge, inside the gap, where one parabolic band of free electrons would hold 1.14×10¹⁶ per cm³. The density-of-states mass is therefore (1.00×10¹⁷/1.14×10¹⁶)^(2/3) = 4.24 mₑ.

With four different tenths of the k-points left out of the fit, though never the two at the edges, the conductivity mass is 1.011, 0.9918, 1.019 and 1.006. Its largest change, 0.023 mₑ, is taken as the error from the sampling.

For electrons at 300 K, BoltzTraP2 returned these densities and conductivities, with σ/τ in 10¹⁶ S/(m s):

| Fermi level into the band (eV) | Electrons per cm³ | xx | xy | xz | yy | yz | zz |
| --- | --- | --- | --- | --- | --- | --- | --- |
| −0.198 | 1.01×10¹⁶ | 0.0257 | 0.0000 | 0.0524 | 0.0664 | 0.0000 | 0.1455 |
| −0.178 | 2.19×10¹⁶ | 0.0556 | 0.0000 | 0.1135 | 0.1439 | 0.0000 | 0.3154 |
| −0.158 | 4.74×10¹⁶ | 0.1205 | 0.0000 | 0.2460 | 0.3118 | 0.0000 | 0.6833 |
| −0.138 | 1.03×10¹⁷ | 0.2609 | 0.0000 | 0.5328 | 0.6751 | 0.0000 | 1.4798 |
| −0.118 | 2.22×10¹⁷ | 0.5643 | 0.0000 | 1.1528 | 1.4603 | 0.0000 | 3.2015 |
| −0.098 | 4.79×10¹⁷ | 1.2177 | 0.0000 | 2.4888 | 3.1509 | 0.0000 | 6.9109 |
| −0.078 | 1.03×10¹⁸ | 2.6143 | 0.0000 | 5.3483 | 6.7632 | 0.0000 | 14.8478 |
| −0.058 | 2.19×10¹⁸ | 5.5531 | −0.0001 | 11.3837 | 14.3599 | 0.0000 | 31.5880 |
| −0.038 | 4.57×10¹⁸ | 11.5508 | −0.0003 | 23.7737 | 29.8381 | −0.0002 | 65.9019 |
| −0.018 | 9.20×10¹⁸ | 23.1314 | −0.0010 | 47.9558 | 59.5958 | −0.0010 | 132.6600 |
| +0.002 | 1.75×10¹⁹ | 43.6417 | −0.0030 | 91.5157 | 111.7140 | −0.0035 | 252.1570 |
| +0.022 | 3.07×10¹⁹ | 76.1918 | −0.0067 | 162.1440 | 192.2850 | −0.0081 | 443.8060 |
| +0.042 | 4.95×10¹⁹ | 122.3890 | −0.0107 | 264.4730 | 300.8700 | −0.0106 | 717.2540 |
| +0.062 | 7.34×10¹⁹ | 181.9910 | −0.0131 | 398.4510 | 429.6250 | −0.0089 | 1069.4100 |

Between those rows, the 1.0×10¹⁷ electrons per cm³ of a net doping of 10¹⁷ have this σ/τ, in the same unit:

```
    0.2541     0.0000     0.5190
    0.0000     0.6576     0.0000
    0.5190     0.0000     1.4414
```

Dividing by ne²/mₑ = 0.2818, also in that unit, gives 1/m in 1/mₑ:

```
    0.902     0.000     1.842
    0.000     2.334     0.000
    1.842     0.000     5.115
```

Its principal masses are 0.17 along [−1 −2 −2], 0.43 along [−1 0 0] and 4.8 along [−1 −2 1]. The conductivity mass of grains side by side is their harmonic mean, 0.359 mₑ. The Fermi level lies 0.138 eV from the edge, inside the gap, where one parabolic band of free electrons would hold 1.19×10¹⁷ per cm³. The density-of-states mass is therefore (1.00×10¹⁷/1.19×10¹⁷)^(2/3) = 0.890 mₑ.

With four different tenths of the k-points left out of the fit, though never the two at the edges, the conductivity mass is 0.3574, 0.3572, 0.3589 and 0.3595. Its largest change, 0.0020 mₑ, is taken as the error from the sampling. BoltzTraP2's four fits and sums, for both carriers, took 18 s on 4 CPUs (AMD EPYC).

Hotter carriers reach further from the edge, where a band is no longer a parabola and other valleys begin:

| Carriers | T (K) | Lightest | Middle | Heaviest | Conductivity mass | Density-of-states mass |
| --- | --- | --- | --- | --- | --- | --- |
| holes | 300 | 0.452 | 2.37 | 3.09 | 1.01 | 4.24 |
| holes | 600 | 0.485 | 2.89 | 5.88 | 1.16 | 4.41 |
| holes | 900 | 0.565 | 3.06 | 8.49 | 1.35 | 4.19 |
| electrons | 300 | 0.172 | 0.429 | 4.76 | 0.359 | 0.890 |
| electrons | 600 | 0.167 | 0.518 | 6.69 | 0.372 | 0.877 |
| electrons | 900 | 0.164 | 0.620 | 7.69 | 0.383 | 0.858 |

A semilocal gap is too narrow, and that can make light carriers too light. As a check, the levels 0.04 Å⁻¹ to either side of each edge were calculated in r²SCAN and in the hybrid HSE06, both without spin–orbit coupling, though on different meshes, of 7×7×3 and 5×5×2. Bands that meet at an edge are averaged. Between the two edges' k-points the gap is 0.80 eV in r²SCAN and 0.98 eV in HSE06. The two functionals together took 12732 s on 16 CPUs (AMD EPYC).

VASP printed this for the hybrid's density:

```
       N       E                     dE             d eps       ncg     rms          rms(c)
DAV:   1    -0.500367679121E+02   -0.50037E+02   -0.42326E+00  4176   0.206E+01    0.197E+01
DAV:   2    -0.500639017530E+02   -0.27134E-01   -0.16352E-01  4576   0.270E+00    0.176E+01
DAV:   3    -0.500542263750E+02    0.96754E-02   -0.18768E-02  4368   0.143E+00    0.139E+01
DAV:   4    -0.500497709396E+02    0.44554E-02   -0.45590E-03  4184   0.802E-01    0.106E+01
DAV:   5    -0.500478548284E+02    0.19161E-02   -0.13303E-03  4192   0.484E-01    0.798E+00
DAV:   6    -0.500468724428E+02    0.98239E-03   -0.35804E-04  4072   0.294E-01    0.600E+00
DAV:   7    -0.500463356998E+02    0.53674E-03   -0.78566E-05  2216   0.178E-01    0.450E+00
DAV:   8    -0.500460418449E+02    0.29385E-03   -0.11473E-04  2584   0.155E-01    0.336E+00
DAV:   9    -0.500458836855E+02    0.15816E-03   -0.45701E-05  1944   0.126E-01    0.251E+00
DAV:  10    -0.500457976844E+02    0.86001E-04   -0.51530E-05  1848   0.131E-01    0.188E+00
DAV:  11    -0.500457513095E+02    0.46375E-04   -0.33218E-05  1808   0.134E-01    0.141E+00
DAV:  12    -0.500457266841E+02    0.24625E-04   -0.27745E-05  1728   0.137E-01    0.105E+00
DAV:  13    -0.500457146461E+02    0.12038E-04   -0.26807E-05  1768   0.132E-01    0.786E-01
DAV:  14    -0.500457091465E+02    0.54997E-05   -0.23938E-05  1704   0.131E-01    0.587E-01
DAV:  15    -0.500457076591E+02    0.14874E-05   -0.22391E-05  1680   0.117E-01    0.436E-01
DAV:  16    -0.500457078980E+02   -0.23896E-06   -0.18750E-05  1704   0.115E-01
   1 F= -.50045708E+02 E0= -.50045708E+02  d E =-.376529E-35
```

The levels in eV are:

| Carriers | Functional | At the edge | +axis 1 | +axis 2 | +axis 3 | −axis 1 | −axis 2 | −axis 3 |
| --- | --- | --- | --- | --- | --- | --- | --- | --- |
| holes | r²SCAN | 2.87850 | 2.87280 | 2.86950 | 2.87440 | 2.86950 | 2.87750 | 2.87470 |
| holes | HSE06 | 2.71690 | 2.70990 | 2.71030 | 2.71260 | 2.70840 | 2.71330 | 2.71340 |
| electrons | r²SCAN | 3.68190 | 3.72500 | 3.69940 | 3.68800 | 3.71320 | 3.69940 | 3.68160 |
| electrons | HSE06 | 3.69420 | 3.74530 | 3.71370 | 3.70040 | 3.72500 | 3.71370 | 3.69410 |

A rise is the mean of the two sides' distances from the edge, and a mass is 3.81 eV Å² × (0.04 Å⁻¹)² over it.

| Carriers | Along | Rise in r²SCAN (meV) | Rise in HSE06 (meV) | Mass in r²SCAN | Mass in HSE06 |
| --- | --- | --- | --- | --- | --- |
| holes | [1 2 2] | 7.35 | 7.75 | 0.83 | 0.79 |
| holes | [−1 0 0] | 5.00 | 5.10 | 1.2 | 1.2 |
| holes | [−1 −2 1] | 3.95 | 3.90 | 1.5 | 1.6 |
| electrons | [−1 −2 −2] | 37.20 | 40.95 | 0.16 | 0.15 |
| electrons | [−1 0 0] | 17.50 | 19.50 | 0.35 | 0.31 |
| electrons | [−1 −2 1] | 2.90 | 3.05 | 2.1 | 2.0 |

At the edges HSE06 makes the holes 0.97 times as heavy and the electrons 0.91 times as heavy as r²SCAN does. The mobilities rest on r²SCAN's masses, and where polar phonons rule they go about as the mass to the power −3/2.

### The undoped crystal

A band holds carriers as N = 2(m kT/2πħ²)^(3/2) levels at its edge would, with m the density-of-states mass above. Heat then excites nᵢ = √(N_c N_v) exp(−E_g/2kT) of each kind. The gap is 0.783 + 0.445 = 1.228 eV, with the correction from the dielectric-dependent hybrid of r²SCAN, and is kept at its value for atoms at rest. Hybrids differ in how much exact exchange they mix in, and so in the gap. In the check of the masses above, HSE06 widens it by 0.977 − 0.803 = 0.174 eV. That would multiply nᵢ at 300 K by exp((0.445 − 0.174) eV/2kT), which is about 190, and shows how uncertain nᵢ is.

| T (K) | N_c (per cm³) | N_v (per cm³) | E_g/2kT | nᵢ (per cm³) | Fermi level above the valence top (eV) |
| --- | --- | --- | --- | --- | --- |
| 300 | 2.11×10¹⁹ | 2.19×10²⁰ | 23.74 | 3.32×10⁹ | 0.644 |
| 600 | 5.83×10¹⁹ | 6.58×10²⁰ | 11.87 | 1.37×10¹⁵ | 0.676 |
| 900 | 1.04×10²⁰ | 1.12×10²¹ | 7.91 | 1.24×10¹⁷ | 0.706 |

### The Hall effect

With one kind of carrier alone, a Hall measurement gives n/r in place of the carriers' density n. With one time between collisions, the factor r is 1 for a single parabolic band, and departs from it where bands are warped or where light and heavy carriers conduct together. The sums were taken on a mesh of 125×75×55. For each carrier, S is the sum of v²(−∂f/∂E) along an axis, in 1/mₑ, and A is that of the slopes times the band's curvature in the plane of two axes, in 1/mₑ². For a field along axis 3, r₃ = A₁₂/(S₁S₂), and likewise for the others. None is given where the carriers would have to move along an axis with a mass over 3, since they would hop. A time that changes with energy would raise r. The fit and these sums took 10 s on 16 CPUs (AMD EPYC).

For holes, axes 1, 2 and 3 lie along [1 2 2], [−1 0 0] and [−1 −2 1].

| T (K) | Per cm³ | S₁ | S₂ | S₃ | A₂₃ | A₁₃ | A₁₂ | r₃ |
| --- | --- | --- | --- | --- | --- | --- | --- | --- |
| 300 | 10¹⁷ | 2.211 | 0.4220 | 0.3239 | 0.1682 | 0.2647 | 0.3702 | 0.40 |
| 300 | 10¹⁹ | 2.215 | 0.4204 | 0.3209 | 0.1661 | 0.2605 | 0.3682 | 0.40 |
| 300 | 10²⁰ | 2.250 | 0.4063 | 0.2963 | 0.1491 | 0.2257 | 0.3518 | 0.38 |
| 600 | 10¹⁷ | 2.060 | 0.3463 | 0.1722 | 0.07411 | 0.04422 | 0.2594 | 0.36 |
| 600 | 10¹⁹ | 2.059 | 0.3459 | 0.1714 | 0.07364 | 0.04312 | 0.2589 | 0.36 |
| 600 | 10²⁰ | 2.052 | 0.3426 | 0.1647 | 0.06953 | 0.03341 | 0.2540 | 0.36 |
| 900 | 10¹⁷ | 1.768 | 0.3263 | 0.1206 | 0.04420 | −0.02463 | 0.2087 | 0.36 |
| 900 | 10¹⁹ | 1.767 | 0.3262 | 0.1203 | 0.04400 | −0.02511 | 0.2084 | 0.36 |
| 900 | 10²⁰ | 1.754 | 0.3249 | 0.1171 | 0.04216 | −0.02945 | 0.2056 | 0.36 |

For electrons, axes 1, 2 and 3 lie along [−1 −2 −2], [−1 0 0] and [−1 −2 1].

| T (K) | Per cm³ | S₁ | S₂ | S₃ | A₂₃ | A₁₃ | A₁₂ | r₃ |
| --- | --- | --- | --- | --- | --- | --- | --- | --- |
| 300 | 10¹⁷ | 5.805 | 2.334 | 0.2102 | 0.5108 | 1.041 | 13.58 | 1.00 |
| 300 | 10¹⁹ | 5.812 | 2.297 | 0.1957 | 0.4619 | 0.9498 | 13.37 | 1.00 |
| 300 | 10²⁰ | 5.953 | 1.985 | 0.1311 | 0.2124 | 0.5618 | 11.78 | 1.00 |
| 600 | 10¹⁷ | 5.974 | 1.930 | 0.1498 | 0.2610 | 0.6918 | 11.43 | 0.99 |
| 600 | 10¹⁹ | 5.985 | 1.906 | 0.1463 | 0.2462 | 0.6715 | 11.30 | 0.99 |
| 600 | 10²⁰ | 6.082 | 1.686 | 0.1263 | 0.1488 | 0.5667 | 10.12 | 0.99 |
| 900 | 10¹⁷ | 6.081 | 1.614 | 0.1314 | 0.1650 | 0.6027 | 9.605 | 0.98 |
| 900 | 10¹⁹ | 6.088 | 1.596 | 0.1301 | 0.1585 | 0.5960 | 9.504 | 0.98 |
| 900 | 10²⁰ | 6.143 | 1.438 | 0.1217 | 0.1124 | 0.5576 | 8.605 | 0.97 |

### Limits

A mass's error bar is its largest change when a tenth of the k-points is left out of the fit. That covers the sampling alone, and not the functional or the model. Along [−1 −2 1] the holes' mass is over 3, so their motion that way would be by hopping, and band transport's values along it aren't to be believed. Along [−1 −2 1] the electrons' mass is over 3, so their motion that way would be by hopping, and band transport's values along it aren't to be believed. No Boltzmann mobility is given. It would need the static permittivity and the elastic constants of this cell from DFT. Whether the crystal can be doped is a question for its defects.

## Thermoelectric transport in CsAlSnAs2 (S168)

The bands are VASP's, in r²SCAN, with a Hubbard U where the polymorph has one.

The values are those of state S168, which stands for the polymorph. The bands, and any rates of scattering, are those of the calculation of the carriers.

### From the bands alone

The Seebeck coefficient S is the mean entropy that a carrier takes with it, over its charge. It depends on how the time between collisions changes with energy, and not on its size, so with few carriers, all of one kind, the bands nearly settle it. Rigid bands are filled to each doping. Two simple models show how much it hangs on the scattering: one time for all carriers, and a rate in proportion to the density of states, as sound waves give. σ/τ is the conductivity for each second of that one time. A mean S is tr(σS)/tr σ, in which each direction counts by its conductivity, so off-diagonal terms can put it outside the three entries shown. The second model's rate can turn the sign of S, which is that model's doing and no prediction. Where heat excites about as many carriers as the doping gives, electrons and holes cancel in S, which then hangs on the gap and on the ratio of their times.

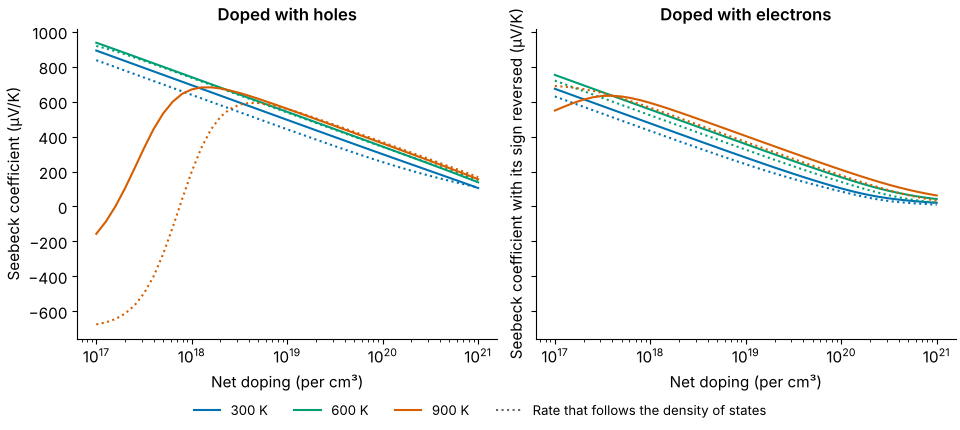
The Seebeck coefficient of CsAlSnAs2 (S168) from its bands alone, for grains side by side. Solid lines give every carrier the same time between collisions, and dotted ones a rate of scattering in proportion to the density of states.

With holes, BoltzTraP2's sums give the following, with S in μV/K:

| T (K) | Net doping per cm³ | Fermi level into the band (eV) | S xx | S yy | S zz | Mean S | Mean S in the second model | σ/τ (S/(m s)) |
| --- | --- | --- | --- | --- | --- | --- | --- | --- |
| 300 | 10¹⁷ | −0.199 | +821 | +869 | +910 | +892 | +837 | 2.78×10¹⁵ |
| 300 | 3×10¹⁷ | −0.170 | +726 | +774 | +815 | +798 | +742 | 8.33×10¹⁵ |
| 300 | 10¹⁸ | −0.139 | +622 | +670 | +711 | +694 | +639 | 2.78×10¹⁶ |
| 300 | 3×10¹⁸ | −0.111 | +528 | +576 | +617 | +599 | +544 | 8.33×10¹⁶ |
| 300 | 10¹⁹ | −0.079 | +424 | +472 | +513 | +496 | +442 | 2.78×10¹⁷ |
| 300 | 3×10¹⁹ | −0.050 | +330 | +379 | +418 | +401 | +349 | 8.33×10¹⁷ |
| 300 | 10²⁰ | −0.017 | +228 | +279 | +315 | +299 | +254 | 2.77×10¹⁸ |
| 300 | 3×10²⁰ | +0.017 | +138 | +193 | +220 | +207 | +178 | 8.27×10¹⁸ |
| 300 | 10²¹ | +0.069 | +48 | +109 | +109 | +106 | +108 | 2.61×10¹⁹ |
| 600 | 10¹⁷ | −0.455 | +883 | +945 | +940 | +937 | +918 | 2.42×10¹⁵ |
| 600 | 3×10¹⁷ | −0.398 | +789 | +853 | +847 | +844 | +838 | 7.27×10¹⁵ |
| 600 | 10¹⁸ | −0.335 | +685 | +749 | +743 | +740 | +736 | 2.42×10¹⁶ |
| 600 | 3×10¹⁸ | −0.279 | +590 | +655 | +648 | +645 | +641 | 7.26×10¹⁶ |
| 600 | 10¹⁹ | −0.216 | +487 | +551 | +545 | +542 | +538 | 2.42×10¹⁷ |
| 600 | 3×10¹⁹ | −0.159 | +392 | +456 | +450 | +447 | +443 | 7.25×10¹⁷ |
| 600 | 10²⁰ | −0.095 | +288 | +353 | +345 | +343 | +341 | 2.40×10¹⁸ |
| 600 | 3×10²⁰ | −0.033 | +194 | +260 | +248 | +247 | +249 | 7.09×10¹⁸ |
| 600 | 10²¹ | +0.049 | +93 | +161 | +136 | +138 | +151 | 2.21×10¹⁹ |
| 900 | 10¹⁷ | −0.676 | +364 | −252 | −205 | −156 | −675 | 1.00×10¹⁶ |
| 900 | 3×10¹⁷ | −0.627 | +640 | +209 | +274 | +308 | −515 | 1.05×10¹⁶ |
| 900 | 10¹⁸ | −0.543 | +699 | +668 | +663 | +670 | +201 | 2.23×10¹⁶ |
| 900 | 3×10¹⁸ | −0.459 | +624 | +680 | +652 | +653 | +579 | 6.29×10¹⁶ |
| 900 | 10¹⁹ | −0.366 | +523 | +589 | +558 | +559 | +558 | 2.08×10¹⁷ |
| 900 | 3×10¹⁹ | −0.280 | +428 | +496 | +464 | +465 | +471 | 6.23×10¹⁷ |
| 900 | 10²⁰ | −0.185 | +325 | +392 | +360 | +361 | +368 | 2.06×10¹⁸ |
| 900 | 3×10²⁰ | −0.094 | +230 | +298 | +264 | +265 | +273 | 6.07×10¹⁸ |
| 900 | 10²¹ | +0.020 | +129 | +197 | +154 | +156 | +168 | 1.88×10¹⁹ |

With four different tenths of the k-points left out of the fit, the mean S at 300 K and 10¹⁹ holes per cm³ is +494.9, +493.1, +496.5 and +494.5.

With electrons, BoltzTraP2's sums give the following, with S in μV/K:

| T (K) | Net doping per cm³ | Fermi level into the band (eV) | S xx | S yy | S zz | Mean S | Mean S in the second model | σ/τ (S/(m s)) |
| --- | --- | --- | --- | --- | --- | --- | --- | --- |
| 300 | 10¹⁷ | −0.138 | −643 | −661 | −666 | −673 | −630 | 7.84×10¹⁵ |
| 300 | 3×10¹⁷ | −0.110 | −549 | −567 | −571 | −579 | −535 | 2.35×10¹⁶ |
| 300 | 10¹⁸ | −0.078 | −445 | −463 | −468 | −475 | −432 | 7.84×10¹⁶ |
| 300 | 3×10¹⁸ | −0.049 | −352 | −369 | −373 | −381 | −339 | 2.35×10¹⁷ |
| 300 | 10¹⁹ | −0.015 | −253 | −267 | −271 | −280 | −242 | 7.80×10¹⁷ |
| 300 | 3×10¹⁹ | +0.022 | −170 | −177 | −180 | −191 | −161 | 2.32×10¹⁸ |
| 300 | 10²⁰ | +0.081 | −99 | −85 | −93 | −103 | −86 | 7.58×10¹⁸ |
| 300 | 3×10²⁰ | +0.192 | −63 | −25 | −44 | −48 | −33 | 2.18×10¹⁹ |
| 300 | 10²¹ | +0.449 | −15 | −11 | −13 | −21 | −10 | 6.53×10¹⁹ |
| 600 | 10¹⁷ | −0.329 | −745 | −726 | −741 | −753 | −720 | 7.57×10¹⁵ |
| 600 | 3×10¹⁷ | −0.272 | −651 | −631 | −646 | −658 | −625 | 2.27×10¹⁶ |
| 600 | 10¹⁸ | −0.210 | −547 | −528 | −542 | −555 | −522 | 7.56×10¹⁶ |
| 600 | 3×10¹⁸ | −0.152 | −453 | −433 | −448 | −460 | −427 | 2.27×10¹⁷ |
| 600 | 10¹⁹ | −0.088 | −351 | −329 | −345 | −357 | −325 | 7.55×10¹⁷ |
| 600 | 3×10¹⁹ | −0.025 | −262 | −236 | −252 | −264 | −234 | 2.26×10¹⁸ |
| 600 | 10²⁰ | +0.060 | −175 | −135 | −155 | −167 | −140 | 7.42×10¹⁸ |
| 600 | 3×10²⁰ | +0.183 | −111 | −56 | −80 | −92 | −67 | 2.15×10¹⁹ |
| 600 | 10²¹ | +0.444 | −37 | −30 | −31 | −43 | −21 | 6.48×10¹⁹ |
| 900 | 10¹⁷ | −0.491 | −215 | −565 | −573 | −549 | −690 | 1.53×10¹⁶ |
| 900 | 3×10¹⁷ | −0.442 | −503 | −612 | −631 | −631 | −652 | 2.63×10¹⁶ |
| 900 | 10¹⁸ | −0.358 | −582 | −558 | −579 | −593 | −565 | 7.49×10¹⁶ |
| 900 | 3×10¹⁸ | −0.274 | −511 | −469 | −490 | −506 | −472 | 2.21×10¹⁷ |
| 900 | 10¹⁹ | −0.179 | −411 | −366 | −388 | −403 | −369 | 7.34×10¹⁷ |
| 900 | 3×10¹⁹ | −0.088 | −319 | −272 | −294 | −310 | −276 | 2.20×10¹⁸ |
| 900 | 10²⁰ | +0.025 | −224 | −171 | −194 | −210 | −178 | 7.24×10¹⁸ |
| 900 | 3×10²⁰ | +0.166 | −145 | −88 | −111 | −128 | −96 | 2.11×10¹⁹ |
| 900 | 10²¹ | +0.435 | −70 | −60 | −50 | −63 | −33 | 6.40×10¹⁹ |

With four different tenths of the k-points left out of the fit, the mean S at 300 K and 10¹⁹ electrons per cm³ is −279.1, −279.2, −279.9 and −279.9.

### Limits

The error bar on a Seebeck coefficient from the bands alone is its largest change when a tenth of the k-points is left out of the fit. That covers the sampling alone, and not the functional or the model. At the edges HSE06 makes the holes 0.97 times as heavy and the electrons 0.91 times as heavy as r²SCAN does. The mobilities rest on r²SCAN's masses, and where polar phonons rule they go about as the mass to the power −3/2. Along [−1 −2 1] the holes' mass is over 3, so their motion that way would be by hopping, and band transport's values along it aren't to be believed. Along [−1 −2 1] the electrons' mass is over 3, so their motion that way would be by hopping, and band transport's values along it aren't to be believed. No power factor is given. It would need the static permittivity and the elastic constants of this cell from DFT. The bands are taken as rigid, and as they are at 0 K. Whether the crystal can be doped so far, or survives these temperatures, isn't decided here.
